# Simulated properties of Al2ZnW3O13, polymorph F1

The nominal charges in Al2ZnW3O13 are Al +3, Zn +2, W +6 and O -2. A structure search gave the polymorphs and their orderings their names. “The learned potential” is the interatomic potential of that search. Our DFT code, like VASP, is a plane-wave DFT code. These logs supplement a report on the compound, whose other calculations supply the inputs that aren't derived here.

F1-1, one ordering of polymorph F1, as relaxed in r²SCAN+rVV10 with no U, in fractional coordinates:
P1; a 4.975, b 4.982, c 9.108, α 89.8, β 79.1, γ 79.7
Al 0.575 0.699 0.271
Al 0.268 0.429 0.576
Zn 0.962 0.010 0.019
W 0.771 0.970 0.690
W 0.909 0.171 0.358
W 0.421 0.433 0.936
O 0.979 0.277 0.551
O 0.813 0.189 0.854
O 0.951 0.470 0.256
O 0.677 0.948 0.500
O 0.598 0.729 0.791
O 0.753 0.989 0.218
O 0.426 0.282 0.722
O 0.505 0.448 0.411
O 0.544 0.567 0.090
O 0.236 0.941 0.316
O 0.095 0.644 0.940
O 0.114 0.766 0.642
O 0.307 0.140 0.016
Al has 4 or 5 O at 1.75–1.99 Å; Zn has 4 O at 1.91–1.94 Å; W has 6 O at 1.75–2.25 Å.
By those neighbours, the Al polyhedra share corners with one another and form isolated groups; no two Zn share an anion; the W polyhedra share corners and edges with one another and form chains. All the bonds between cations and anions together form a three-dimensional network.

A calculation below may use another cell or other axes, or relax the structure again.

## Charges and bonding of Al2ZnW3O13 in polymorph F1

Values are for ordering F1-1 (P1) alone. It stands for 100% of this polymorph's weight at 300 K, which includes any orderings that have no DFT of their own.

Bader's analysis divides space at the surfaces across which the electron density has no gradient, so that each nucleus has a basin. The basins were found in the density of all electrons, rebuilt from the projector-augmented waves, with the weights of Yu and Trinkle in critic2. The smooth valence density was then added up in them, since a grid can't resolve the cusps at the nuclei.

The cell has 19 atoms, and these vectors in Å, which fix the axes x, y and z and all fractional coordinates: a₁ = (4.9824, 0.0019, 0.0021); a₂ = (0.8866, 4.8957, -0.0009); a₃ = (0.0251, 1.7485, 8.9390). The density is that of r²SCAN+rVV10 in VASP at 600 eV, on a 5×5×3 mesh of k-points, and is tabulated on a grid of 90×90×160 points.

```
       N       E                     dE             d eps       ncg     rms          rms(c)
DAV:   1    -0.303864218277E+03   -0.30386E+03   -0.53891E+00  9408   0.329E+01    0.701E+01
DAV:   2    -0.303772404967E+03    0.91813E-01   -0.46509E-01 11392   0.235E+01    0.454E+01
DAV:   3    -0.303806741601E+03   -0.34337E-01   -0.22745E-01 11326   0.516E+00    0.142E+00
DAV:   4    -0.303770477516E+03    0.36264E-01   -0.70925E-02 11752   0.428E+00    0.850E-01
DAV:   5    -0.303771041248E+03   -0.56373E-03   -0.13592E-02  9694   0.870E-01    0.684E-01
DAV:   6    -0.303771146831E+03   -0.10558E-03   -0.11955E-03 12360   0.321E-01    0.174E-01
DAV:   7    -0.303771153235E+03   -0.64041E-05   -0.14822E-04 10925   0.144E-01    0.124E-01
DAV:   8    -0.303771158111E+03   -0.48760E-05   -0.13310E-05  6184   0.721E-02
   1 F= -.30377116E+03 E0= -.30377116E+03  d E =-.622857E-18
```

This is critic2's table, with the atoms in order of atomic number. Volumes are in bohr³, each of 0.14818 Å³. The last column has the valence electrons in each basin, and the columns cp, ncp and mult, which label the sites, aren't used. Nor are Pop and Lap, the sums of the whole density and its Laplacian, which the cusps spoil.

```
* Integrated atomic properties
# Integrable properties 1 to 4
# Id   cp   ncp   Name  Z   mult     Volume            Pop             Lap          electrons
  1    1    1      O    8   --   9.13516538E+01  9.43395082E+00 -2.64455776E-01  7.36487841E+00
  2    2    2      O    8   --   8.21796655E+01  9.18809569E+00 -4.83004901E-01  7.17700603E+00
  3    3    3      O    8   --   9.28595954E+01  9.10165453E+00 -6.66755218E-02  7.09651247E+00
  4    4    4      O    8   --   8.70973316E+01  9.16694268E+00  7.18675364E-01  7.14623344E+00
  5    5    5      O    8   --   8.80121792E+01  9.00960776E+00 -5.17772433E-02  7.02136568E+00
  6    6    6      O    8   --   8.39828584E+01  9.32526397E+00 -2.94413273E-02  7.27656098E+00
  7    7    7      O    8   --   8.74671164E+01  9.36913123E+00 -2.44479732E-01  7.37543022E+00
  8    8    8      O    8   --   9.86227070E+01  9.54775655E+00 -2.57017379E-01  7.53703199E+00
  9    9    9      O    8   --   9.71067605E+01  9.22994734E+00  2.78785037E-01  7.21071298E+00
  10   10   10     O    8   --   9.40247779E+01  9.15356825E+00 -1.45660605E-01  7.14776167E+00
  11   11   11     O    8   --   8.68926801E+01  9.01312539E+00  7.63791896E-01  7.01660326E+00
  12   12   12     O    8   --   9.44138851E+01  9.22417514E+00  1.61985402E-01  7.20639053E+00
  13   13   13     O    8   --   8.72262225E+01  9.00667747E+00  8.92554584E-02  7.02616769E+00
  14   14   14     Al   13  --   2.38907301E+01  1.04069639E+01 -4.41223443E-02  4.71283577E-01
  15   15   15     Al   13  --   2.49919304E+01  1.04167141E+01  4.24667157E-02  5.02336650E-01
  16   16   16     Zn   30  --   6.76625090E+01  2.85395189E+01 -6.29292304E-01  1.06088288E+01
  17   17   17     W    74  --   6.09799583E+01  6.75277035E+01 -6.25139270E-01  1.09294283E+01
  18   18   18     W    74  --   6.10751824E+01  6.93259334E+01  4.79920251E-01  1.09443033E+01
  19   19   19     W    74  --   6.15559877E+01  7.40749938E+01  3.06186280E-01  1.09411641E+01
------------------------------------------------------------------------------------------------
  Sum                            1.47139373E+03  3.80061724E+02 -1.44715906E-11  1.38000000E+02
```

critic2 took 3.7 s, reading the grids included, with 16 threads (AMD EPYC).

The basins hold 138.000 of the cell's 138 valence electrons, and fill 218.04 of its 218.04 Å³. An atom's charge is the valence count that the calculation gives it, less the electrons N in its basin. Its radius is that of a sphere of the basin's volume.

| Site | Atoms | Fractional position | Valence | N | Charge (e) | Volume (Å³) | Radius (Å) |
| --- | --- | --- | --- | --- | --- | --- | --- |
| Al1 | 1 | 0.301 0.425 0.729 | 3 | 0.471 | +2.529 | 3.54 | 0.95 |
| Al2 | 1 | 0.571 0.732 0.424 | 3 | 0.502 | +2.498 | 3.70 | 0.96 |
| Zn | 1 | 0.990 0.037 0.981 | 12 | 10.609 | +1.391 | 10.03 | 1.34 |
| W1 | 1 | 0.030 0.229 0.310 | 14 | 10.929 | +3.071 | 9.04 | 1.29 |
| W2 | 1 | 0.829 0.091 0.642 | 14 | 10.944 | +3.056 | 9.05 | 1.29 |
| W3 | 1 | 0.567 0.579 0.064 | 14 | 10.941 | +3.059 | 9.12 | 1.30 |
| O1 | 1 | 0.723 0.021 0.449 | 6 | 7.365 | -1.365 | 13.54 | 1.48 |
| O2 | 1 | 0.811 0.187 0.146 | 6 | 7.177 | -1.177 | 12.18 | 1.43 |
| O3 | 1 | 0.530 0.049 0.744 | 6 | 7.096 | -1.096 | 13.76 | 1.49 |
| O4 | 1 | 0.052 0.323 0.500 | 6 | 7.146 | -1.146 | 12.91 | 1.46 |
| O5 | 1 | 0.271 0.402 0.209 | 6 | 7.021 | -1.021 | 13.04 | 1.46 |
| O6 | 1 | 0.011 0.247 0.782 | 6 | 7.277 | -1.277 | 12.44 | 1.44 |
| O7 | 1 | 0.718 0.574 0.278 | 6 | 7.375 | -1.375 | 12.96 | 1.46 |
| O8 | 1 | 0.552 0.495 0.589 | 6 | 7.537 | -1.537 | 14.61 | 1.52 |
| O9 | 1 | 0.433 0.456 0.910 | 6 | 7.211 | -1.211 | 14.39 | 1.51 |
| O10 | 1 | 0.059 0.764 0.684 | 6 | 7.148 | -1.148 | 13.93 | 1.49 |
| O11 | 1 | 0.356 0.905 0.060 | 6 | 7.017 | -1.017 | 12.88 | 1.45 |
| O12 | 1 | 0.234 0.886 0.358 | 6 | 7.206 | -1.206 | 13.99 | 1.49 |
| O13 | 1 | 0.860 0.693 0.984 | 6 | 7.026 | -1.026 | 12.93 | 1.46 |

For an error bar the charges were found again in r²SCAN with lighter settings: 500 eV, a 2×2×1 mesh, a grid of 72×72×128 points and no rVV10.

```
* Integrated atomic properties
# Integrable properties 1 to 4
# Id   cp   ncp   Name  Z   mult     Volume            Pop             Lap          electrons
  1    1    1      O    8   --   9.13190156E+01  9.34570861E+00 -3.12523542E-01  7.36384751E+00
  2    2    2      O    8   --   8.20801681E+01  9.13264047E+00 -1.72640114E-01  7.17591393E+00
  3    3    3      O    8   --   9.27358280E+01  9.08470479E+00  1.99746287E-02  7.09337497E+00
  4    4    4      O    8   --   8.69899317E+01  9.17339603E+00  9.88081200E-01  7.14345694E+00
  5    5    5      O    8   --   8.79975065E+01  9.00813489E+00 -2.02599442E-01  7.01976502E+00
  6    6    6      O    8   --   8.39915452E+01  9.34813798E+00  7.52057366E-02  7.27616988E+00
  7    7    7      O    8   --   8.74213461E+01  9.35686839E+00  1.15894474E+00  7.37707423E+00
  8    8    8      O    8   --   9.85716235E+01  9.52178433E+00 -1.54641544E-01  7.53691398E+00
  9    9    9      O    8   --   9.69563237E+01  9.21213369E+00  1.70619854E-01  7.20833743E+00
  10   10   10     O    8   --   9.39249553E+01  9.14024468E+00 -2.27644538E-02  7.14557492E+00
  11   11   11     O    8   --   8.67776401E+01  9.00221619E+00 -7.62291648E-02  7.01291309E+00
  12   12   12     O    8   --   9.43570452E+01  9.26924744E+00 -3.40784372E-01  7.20377375E+00
  13   13   13     O    8   --   8.72450274E+01  9.20865409E+00 -1.94418059E-01  7.02349487E+00
  14   14   14     Al   13  --   2.40701394E+01  1.01831967E+01 -1.66711104E-02  4.74075723E-01
  15   15   15     Al   13  --   2.51884484E+01  1.06150962E+01  4.52902509E-02  5.05892743E-01
  16   16   16     Zn   30  --   6.76138981E+01  2.72836691E+01 -2.09051217E-01  1.06077279E+01
  17   17   17     W    74  --   6.11546163E+01  6.64679397E+01 -9.34467707E-01  1.09364213E+01
  18   18   18     W    74  --   6.12667692E+01  6.62872851E+01  4.54289432E-01  1.09487495E+01
  19   19   19     W    74  --   6.17319033E+01  7.17991480E+01 -2.75615114E-01  1.09465221E+01
------------------------------------------------------------------------------------------------
  Sum                            1.47139373E+03  3.72440206E+02 -4.24132951E-12  1.38000000E+02
```

critic2 took 3.1 s, reading the grids included, with 16 threads (AMD EPYC).

Then they were found with those settings in the hybrid HSE06.

```
       N       E                     dE             d eps       ncg     rms          rms(c)
DAV:   1    -0.194873573869E+03   -0.19487E+03   -0.29997E+00  1180   0.418E+01    0.109E+02
DAV:   2    -0.194881983978E+03   -0.84101E-02   -0.39731E-01  1212   0.717E+00    0.101E+02
DAV:   3    -0.194862033357E+03    0.19951E-01   -0.42692E-02  1240   0.367E+00    0.828E+01
DAV:   4    -0.194857819709E+03    0.42136E-02   -0.15652E-02  1204   0.121E+00    0.634E+01
DAV:   5    -0.194855668830E+03    0.21509E-02   -0.40803E-03  1048   0.479E-01    0.473E+01
DAV:   6    -0.194854982307E+03    0.68652E-03   -0.11065E-03   464   0.295E-01    0.354E+01
DAV:   7    -0.194854788456E+03    0.19385E-03   -0.11218E-03   584   0.255E-01    0.265E+01
DAV:   8    -0.194854708084E+03    0.80372E-04   -0.41697E-04   420   0.240E-01    0.199E+01
DAV:   9    -0.194854685293E+03    0.22791E-04   -0.35034E-04   388   0.231E-01    0.149E+01
DAV:  10    -0.194854690809E+03   -0.55160E-05   -0.29959E-04   384   0.243E-01    0.112E+01
DAV:  11    -0.194854709654E+03   -0.18845E-04   -0.25985E-04   384   0.192E-01    0.845E+00
DAV:  12    -0.194854728719E+03   -0.19065E-04   -0.20507E-04   384   0.230E-01    0.637E+00
DAV:  13    -0.194854746608E+03   -0.17889E-04   -0.15716E-04   376   0.152E-01    0.480E+00
DAV:  14    -0.194854760760E+03   -0.14152E-04   -0.12124E-04   372   0.177E-01
   1 F= -.19485476E+03 E0= -.19485476E+03  d E =-.140991E-11
```

```
* Integrated atomic properties
# Integrable properties 1 to 4
# Id   cp   ncp   Name  Z   mult     Volume            Pop             Lap          electrons
  1    1    1      O    8   --   9.12428677E+01  9.35509526E+00 -3.31875714E-01  7.37296523E+00
  2    2    2      O    8   --   8.22894717E+01  9.14961950E+00 -1.90689511E-01  7.19266452E+00
  3    3    3      O    8   --   9.29208765E+01  9.09544059E+00  6.06273383E-03  7.10434735E+00
  4    4    4      O    8   --   8.71445622E+01  9.19030288E+00  1.04128384E+00  7.16042423E+00
  5    5    5      O    8   --   8.81640749E+01  9.02369127E+00 -2.17787296E-01  7.03531040E+00
  6    6    6      O    8   --   8.41594423E+01  9.35946923E+00  7.13492067E-02  7.28753129E+00
  7    7    7      O    8   --   8.73540465E+01  9.36686766E+00  1.19637702E+00  7.38675269E+00
  8    8    8      O    8   --   9.83899941E+01  9.52238977E+00 -1.48178856E-01  7.53750263E+00
  9    9    9      O    8   --   9.71966977E+01  9.22463470E+00  1.45648353E-01  7.22096500E+00
  10   10   10     O    8   --   9.40505228E+01  9.15061966E+00 -2.01707069E-02  7.15617675E+00
  11   11   11     O    8   --   8.70473260E+01  9.01730318E+00 -7.89830761E-02  7.02809373E+00
  12   12   12     O    8   --   9.44190789E+01  9.27905367E+00 -3.27434496E-01  7.21381872E+00
  13   13   13     O    8   --   8.75009486E+01  9.22280938E+00 -1.91726485E-01  7.03784116E+00
  14   14   14     Al   13  --   2.41722944E+01  1.01931462E+01 -1.88090752E-02  4.83675988E-01
  15   15   15     Al   13  --   2.53118806E+01  1.06243391E+01  5.75921772E-02  5.14769249E-01
  16   16   16     Zn   30  --   6.67291691E+01  2.72767927E+01 -1.74988906E-01  1.06012006E+01
  17   17   17     W    74  --   6.08411609E+01  6.64106999E+01 -9.90486394E-01  1.08792840E+01
  18   18   18     W    74  --   6.09939728E+01  6.62323419E+01  4.63514170E-01  1.08936478E+01
  19   19   19     W    74  --   6.14653431E+01  7.17457732E+01 -2.90696983E-01  1.08930285E+01
------------------------------------------------------------------------------------------------
  Sum                            1.47139373E+03  3.72440390E+02 -8.27510283E-12  1.38000000E+02
```

The error bar is the root of the sum of the squares of the two changes in each element's mean. It covers the settings and the choice between these two functionals, and not the choice of how to divide space.

| Element | First run (e) | Lighter settings (e) | HSE06 (e) | ± |
| --- | --- | --- | --- | --- |
| Al | +2.513 | +2.510 | +2.501 | 0.010 |
| Zn | +1.391 | +1.392 | +1.399 | 0.007 |
| W | +3.062 | +3.056 | +3.111 | 0.056 |
| O | -1.200 | -1.199 | -1.210 | 0.012 |

Hirshfeld's rule divides space otherwise. It shares the density at each point among the atoms in proportion to their free, neutral densities, and usually gives smaller charges. Here it was applied to the smooth valence density of the first run.

```
* Integrated atomic properties
# Integrable properties 1 to 4
# Id   cp   ncp   Name  Z   mult     Volume            Pop             Lap          electrons
  1    1    1      O    8   --   5.27563529E+01  8.36301387E+00 -2.72488002E+00  6.28048153E+00
  2    2    2      O    8   --   5.29968453E+01  8.29613456E+00 -2.29853744E+00  6.27670686E+00
  3    3    3      O    8   --   5.99556990E+01  8.25554582E+00 -2.16590684E+00  6.23747545E+00
  4    4    4      O    8   --   5.48146646E+01  8.28369255E+00 -2.38986745E+00  6.25272382E+00
  5    5    5      O    8   --   5.77163760E+01  8.22616012E+00 -2.08374701E+00  6.22534557E+00
  6    6    6      O    8   --   5.21790559E+01  8.33136727E+00 -2.44651245E+00  6.27009011E+00
  7    7    7      O    8   --   5.17233549E+01  8.30391109E+00 -2.71284088E+00  6.29627674E+00
  8    8    8      O    8   --   5.38991051E+01  8.34591249E+00 -2.87069962E+00  6.31774047E+00
  9    9    9      O    8   --   5.88988126E+01  8.29942414E+00 -2.33407701E+00  6.26413465E+00
  10   10   10     O    8   --   5.84692482E+01  8.25833090E+00 -2.30638923E+00  6.23722247E+00
  11   11   11     O    8   --   5.85767126E+01  8.26106974E+00 -1.85282515E+00  6.25295328E+00
  12   12   12     O    8   --   5.78226332E+01  8.28536039E+00 -2.34535483E+00  6.24964510E+00
  13   13   13     O    8   --   5.85439240E+01  8.24901511E+00 -1.87858827E+00  6.25724296E+00
  14   14   14     Al   13  --   1.09002700E+02  1.25331548E+01  5.70068136E+00  2.63158811E+00
  15   15   15     Al   13  --   1.14496260E+02  1.24923927E+01  5.25223833E+00  2.61636000E+00
  16   16   16     Zn   30  --   1.05691770E+02  2.94416799E+01  2.08291437E+00  1.15142643E+01
  17   17   17     W    74  --   1.37699314E+02  6.98288909E+01  5.78861787E+00  1.32639983E+01
  18   18   18     W    74  --   1.34965809E+02  7.16120481E+01  5.64692211E+00  1.32596080E+01
  19   19   19     W    74  --   1.41185094E+02  7.63946199E+01  5.93885215E+00  1.32961424E+01
------------------------------------------------------------------------------------------------
  Sum                            1.47139373E+03  3.80061724E+02 -4.65631089E-10  1.38000000E+02
```

critic2 took 8.4 s, reading the grids included, with 16 threads (AMD EPYC).

| Element | Valence | Mean N | Hirshfeld charge (e) | Bader charge (e) |
| --- | --- | --- | --- | --- |
| Al | 3 | 2.624 | +0.376 | +2.513 |
| Zn | 12 | 11.514 | +0.486 | +1.391 |
| W | 14 | 13.273 | +0.727 | +3.062 |
| O | 6 | 6.263 | -0.263 | -1.200 |

The nominal charges are oxidation states that were assumed with the composition, and not calculated, so they need not be this structure's. Against them the mean Bader charges are Al +2.51 for +3 (84%), Zn +1.39 for +2 (70%), W +3.06 for +6 (51%) and O -1.20 for -2 (60%).

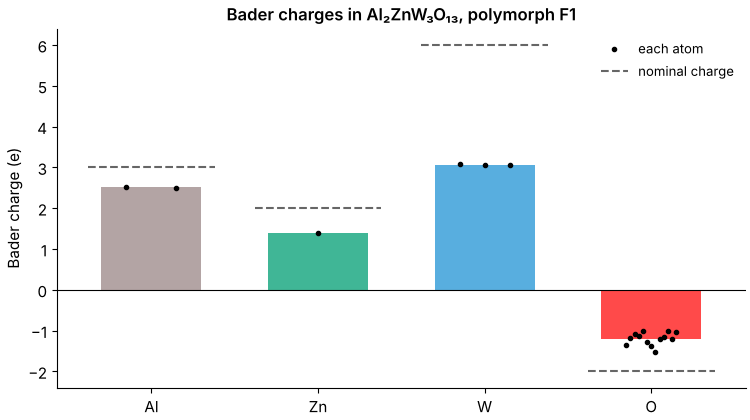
The Bader charge of each atom (dots) and each element's mean (bars), with the assumed nominal charges (dashed).

Neighbours are pairs with no third atom in the sphere that they span, and within 1.2 times either atom's nearest distance, with each distance scaled by the two covalent radii. A contact with under a fifth of the density of the densest one between the same elements is left out, as is one whose line dips twice. Along each pair's straight line the density of all electrons was interpolated, and its least value found. That lies close to the bond critical point of an unbent bond. It is low where closed shells touch, and higher where electrons are shared. Its place divides the distance into two radii.

| Pair | Distance (Å) | In the cell | Least density (e/Å³) | First radius (Å) | Second radius (Å) |
| --- | --- | --- | --- | --- | --- |
| W1–O5 | 1.754 | 1 | 1.581 | 0.93 | 0.82 |
| W3–O11 | 1.760 | 1 | 1.594 | 0.93 | 0.83 |
| W3–O13 | 1.766 | 1 | 1.576 | 0.94 | 0.83 |
| W2–O3 | 1.778 | 1 | 1.561 | 0.94 | 0.84 |
| W2–O10 | 1.791 | 1 | 1.437 | 0.95 | 0.84 |
| W1–O12 | 1.802 | 1 | 1.419 | 0.96 | 0.85 |
| W3–O9 | 1.809 | 1 | 1.373 | 0.96 | 0.85 |
| W1–O4 | 1.878 | 1 | 1.211 | 1.00 | 0.88 |
| W2–O6 | 1.914 | 1 | 1.099 | 1.01 | 0.90 |
| W1–O2 | 1.921 | 1 | 1.089 | 1.02 | 0.90 |
| W2–O1 | 1.953 | 1 | 0.999 | 1.04 | 0.92 |
| W2–O4 | 2.034 | 1 | 0.821 | 1.06 | 0.98 |
| W1–O7 | 2.074 | 1 | 0.740 | 1.08 | 1.00 |
| W3–O7 | 2.086 | 1 | 0.716 | 1.08 | 1.00 |
| W3–O2 | 2.112 | 1 | 0.668 | 1.10 | 1.01 |
| W2–O8 | 2.196 | 1 | 0.551 | 1.14 | 1.05 |
| W1–O1 | 2.253 | 1 | 0.466 | 1.17 | 1.08 |
| Zn–O11 | 1.915 | 1 | 0.655 | 0.94 | 0.98 |
| Zn–O6 | 1.931 | 1 | 0.647 | 0.95 | 0.98 |
| Zn–O13 | 1.932 | 1 | 0.632 | 0.95 | 0.99 |
| Zn–O2 | 1.942 | 1 | 0.627 | 0.95 | 0.99 |
| Al2–O8 | 1.745 | 1 | 0.700 | 0.75 | 0.99 |
| Al2–O7 | 1.763 | 1 | 0.660 | 0.76 | 1.00 |
| Al2–O12 | 1.768 | 1 | 0.626 | 0.76 | 1.01 |
| Al2–O1 | 1.792 | 1 | 0.603 | 0.75 | 1.04 |
| Al1–O8 | 1.813 | 1 | 0.589 | 0.76 | 1.05 |
| Al1–O9 | 1.816 | 1 | 0.551 | 0.76 | 1.05 |
| Al1–O6 | 1.841 | 1 | 0.534 | 0.77 | 1.07 |
| Al1–O10 | 1.864 | 1 | 0.483 | 0.78 | 1.08 |
| Al1–O3 | 1.993 | 1 | 0.356 | 0.82 | 1.18 |

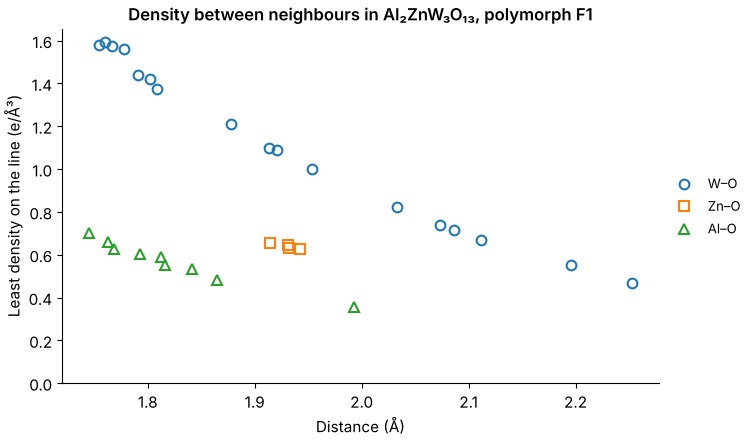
The least electron density on the straight line between each pair of neighbours, against their distance.

This is the density in e/Å³ along the densest contact of each pair of elements, against the share of the way from the first atom to the second.

| Share | W–O, 1.76 Å | Zn–O, 1.91 Å | Al–O, 1.75 Å |
| --- | --- | --- | --- |
| 0.15 | 147 | 45.3 | 27.4 |
| 0.20 | 45.9 | 22.1 | 11.8 |
| 0.25 | 17.7 | 9.49 | 4.81 |
| 0.30 | 9.17 | 4.08 | 2.04 |
| 0.35 | 5.3 | 1.9 | 1.03 |
| 0.40 | 3.21 | 1.03 | 0.728 |
| 0.45 | 2.13 | 0.718 | 0.719 |
| 0.50 | 1.67 | 0.658 | 0.861 |
| 0.55 | 1.61 | 0.76 | 1.12 |
| 0.60 | 1.85 | 1.02 | 1.54 |
| 0.65 | 2.34 | 1.48 | 2.13 |
| 0.70 | 3.13 | 2.21 | 2.98 |
| 0.75 | 4.25 | 3.31 | 4.16 |
| 0.80 | 5.68 | 4.82 | 5.62 |
| 0.85 | 7.62 | 6.71 | 7.63 |

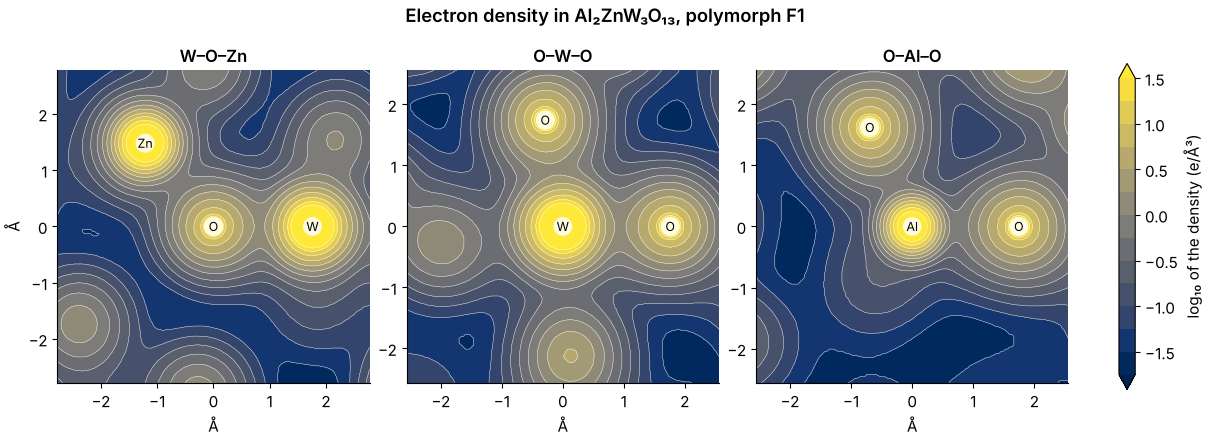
The density of all electrons in planes through W–O–Zn, O–W–O and O–Al–O, with contours a quarter of a decade apart. Atoms within 0.35 Å of a plane are labelled.

The electron localisation function, ELF, is near 1 where electrons pair, 0.5 in a uniform gas, and near 0 between closed shells. It was found from the smooth valence orbitals on a grid of 30×30×56 points, so it is only qualitative near a nucleus, and means nothing inside the cores. These are its values along the same lines.

| Share | W–O | Zn–O | Al–O |
| --- | --- | --- | --- |
| 0.25 | 0.84 | 0.03 | 0.23 |
| 0.30 | 0.81 | 0.07 | 0.43 |
| 0.35 | 0.71 | 0.13 | 0.61 |
| 0.40 | 0.53 | 0.16 | 0.73 |
| 0.45 | 0.36 | 0.16 | 0.79 |
| 0.50 | 0.31 | 0.23 | 0.83 |
| 0.55 | 0.41 | 0.42 | 0.86 |
| 0.60 | 0.60 | 0.65 | 0.87 |
| 0.65 | 0.74 | 0.80 | 0.87 |
| 0.70 | 0.80 | 0.84 | 0.85 |
| 0.75 | 0.77 | 0.82 | 0.80 |

| Pair | Mean ELF where the density is least |
| --- | --- |
| W–O | 0.31 |
| Zn–O | 0.21 |
| Al–O | 0.73 |

Only the outer shell of Al counts in this ELF, which raises it beside that element even where a bond is ionic. A high value there doesn't show covalent bonding.

Its maxima above 0.6 that lie over 0.45 Å from every nucleus mark bonding pairs, lone pairs, or the closed outer shell of an anion or a cation. One this close to a heavy atom can lie inside its core. In a void with almost no density the function is unreliable. Those over 0.5 Å beyond the nearest atom's covalent radius aren't listed. This is the highest beside each site.

| Nearest site | ELF | Fractional position | Distance (Å) | Next nearest | Its distance (Å) |
| --- | --- | --- | --- | --- | --- |
| O10 | 0.88 | 0.133 0.633 0.696 | 0.68 | Al1 | 1.20 |
| W3 | 0.88 | 0.567 0.633 0.018 | 0.45 | O13 | 1.56 |
| O6 | 0.88 | 0.133 0.300 0.768 | 0.71 | Al1 | 1.14 |
| O3 | 0.88 | 0.467 0.967 0.786 | 0.63 | Al1 | 2.25 |
| W1 | 0.87 | 0.067 0.200 0.268 | 0.46 | O5 | 1.58 |
| O11 | 0.87 | 0.333 0.000 0.089 | 0.58 | Zn | 1.94 |
| O9 | 0.87 | 0.400 0.433 0.839 | 0.70 | Al1 | 1.13 |
| O8 | 0.87 | 0.567 0.600 0.536 | 0.66 | Al2 | 1.11 |
| O13 | 0.87 | 0.967 0.633 0.964 | 0.60 | Zn | 2.07 |
| O7 | 0.87 | 0.667 0.633 0.339 | 0.71 | Al2 | 1.06 |
| O2 | 0.87 | 0.733 0.100 0.161 | 0.63 | Zn | 2.11 |
| W2 | 0.87 | 0.833 0.067 0.696 | 0.48 | O3 | 1.59 |
| O4 | 0.87 | 0.067 0.433 0.518 | 0.62 | Al1 | 2.24 |
| O12 | 0.87 | 0.367 0.833 0.375 | 0.67 | Al2 | 1.11 |
| O5 | 0.87 | 0.367 0.433 0.179 | 0.58 | W3 | 1.61 |
| O1 | 0.86 | 0.700 0.900 0.446 | 0.64 | Al2 | 1.19 |

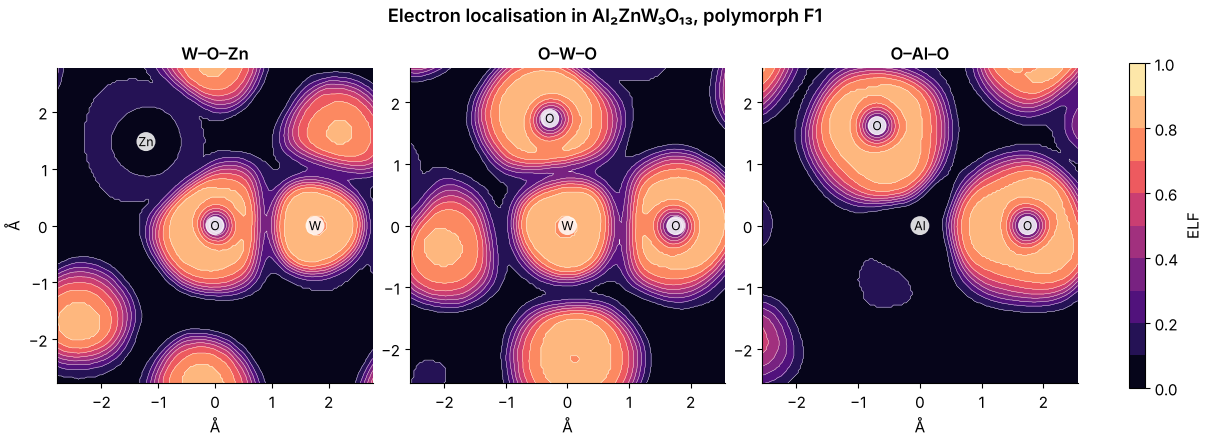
The electron localisation function of the valence electrons in planes through W–O–Zn, O–W–O and O–Al–O. Atoms within 0.35 Å of a plane are labelled, and values inside their cores mean nothing. Any specks or ragged edges where the density is low are numerical noise.

VASP averages an electron's electrostatic energy in the smooth density over a small sphere round each nucleus. Between atoms of one element, a lower energy tends to bind the core electrons more tightly. It isn't a core level, which also feels exchange and correlation, and the true shape of the atom's own shells inside its sphere. So calculated core levels can split by more or less. These are VASP's values in eV, with the atoms in order of atomic number.

```
 average (electrostatic) potential at core
       1-118.9167       2-119.1663       3-118.9363       4-119.0577       5-119.4748
       6-118.9775       7-118.6806       8-118.0799       9-118.8769      10-119.0011
      11-118.9805      12-119.0422      13-118.9451      14 -76.9825      15 -76.6295
      16 -67.5425      17-100.7266      18-100.6355      19-100.3999
```

| Site | Energy at the core (eV) | Below the element's mean (eV) | Madelung potential of the Bader charges (V) | Of the nominal charges (V) |
| --- | --- | --- | --- | --- |
| Al1 | -76.983 | +0.18 | -29.21 | -41.13 |
| Al2 | -76.629 | -0.18 | -28.72 | -35.89 |
| Zn | -67.543 | 0.00 | -17.34 | -28.47 |
| W1 | -100.727 | +0.14 | -31.87 | -57.25 |
| W2 | -100.635 | +0.05 | -31.72 | -59.36 |
| W3 | -100.400 | -0.19 | -32.50 | -61.81 |
| O1 | -118.917 | -0.02 | +19.24 | +31.94 |
| O2 | -119.166 | +0.23 | +15.45 | +29.09 |
| O3 | -118.936 | 0.00 | +14.39 | +24.12 |
| O4 | -119.058 | +0.12 | +15.81 | +30.67 |
| O5 | -119.475 | +0.54 | +13.63 | +29.13 |
| O6 | -118.978 | +0.04 | +17.06 | +24.05 |
| O7 | -118.681 | -0.25 | +18.87 | +30.95 |
| O8 | -118.080 | -0.85 | +20.98 | +26.50 |
| O9 | -118.877 | -0.06 | +15.77 | +23.20 |
| O10 | -119.001 | +0.07 | +15.43 | +24.84 |
| O11 | -118.981 | +0.05 | +12.47 | +23.53 |
| O12 | -119.042 | +0.11 | +16.84 | +28.84 |
| O13 | -118.945 | +0.01 | +12.77 | +23.82 |

The Madelung potentials are Ewald sums over point charges at the other nuclei. A higher one binds electrons more tightly, but it leaves out the atom's own charge and the shapes of its neighbours, so it need not follow small shifts. Their energy, E = ½ Σ qV, is -18.92 eV per atom with the Bader charges and -54.21 with the nominal ones.

## Thermal expansion and heat capacity of polymorph F1

The phonons here are calculated in the learned interatomic potential that was used for the structure search.

A harmonic crystal doesn't expand. A real one does because its frequencies change with strain, so that straining it can lower the phonons' free energy at the cost of some elastic energy. Two routes are taken. The first expands to first order about the static structure, which gives every direction. The second finds the least of the free energy over several volumes, which also gives the bulk modulus against temperature, but it keeps the static shape of the cell at each volume. Neither includes the change of frequency that the phonons' own amplitudes bring.

Polymorph F1's values are those of ordering F1-1 (P1, 19 atoms) alone. It stands for 100% of the weight at 300 K, which is its own and that of any other orderings that weren't calculated and are assigned to it. It is periodic, so disorder among the sites isn't included.

### Polymorph F1

The ordering (P1, 19 atoms) was taken from DFT and relaxed again in the learned potential, since phonons need a structure at rest in the forces that are used. Its volume went from 11.476 to 11.504 Å³ per atom, a change of 0.2%, and the furthest that an atom moved within the cell was 0.036 Å. The conventional cell is then a = 4.988, b = 4.980 and c = 9.111 Å, with α = 89.9°, β = 79.0° and γ = 79.8°.

The force constants come from moving each of the 19 atoms of the primitive cell by ±0.02 Å along three axes, in a supercell of 2850 atoms. On a mesh of 12×12×6 wave vectors, which avoids Γ, the frequencies reach 31.11 THz and average 12.95 THz. The lowest is 0.31 THz, so none is imaginary.

The mesh's modes are spread as follows, per atom of the crystal. Each mode is divided among the elements by their shares of its kinetic energy.

| Frequency (THz) | All | O | Al | Zn | W |
| --- | --- | --- | --- | --- | --- |
| 0.00 to 1.04 | 0.0057 | 0.0013 | 0.0003 | 0.0005 | 0.0036 |
| 1.04 to 2.07 | 0.0671 | 0.0127 | 0.0026 | 0.0096 | 0.0423 |
| 2.07 to 3.11 | 0.1595 | 0.0289 | 0.0065 | 0.0193 | 0.1048 |
| 3.11 to 4.15 | 0.1686 | 0.0367 | 0.0059 | 0.0292 | 0.0968 |
| 4.15 to 5.19 | 0.1550 | 0.0486 | 0.0072 | 0.0370 | 0.0621 |
| 5.19 to 6.22 | 0.1251 | 0.0637 | 0.0098 | 0.0152 | 0.0365 |
| 6.22 to 7.26 | 0.1607 | 0.1164 | 0.0129 | 0.0108 | 0.0206 |
| 7.26 to 8.30 | 0.1562 | 0.1224 | 0.0119 | 0.0069 | 0.0150 |
| 8.30 to 9.33 | 0.1662 | 0.1270 | 0.0204 | 0.0066 | 0.0122 |
| 9.33 to 10.37 | 0.1790 | 0.1267 | 0.0341 | 0.0041 | 0.0141 |
| 10.37 to 11.41 | 0.1602 | 0.1257 | 0.0203 | 0.0034 | 0.0108 |
| 11.41 to 12.45 | 0.1834 | 0.1401 | 0.0303 | 0.0047 | 0.0083 |
| 12.45 to 13.48 | 0.1614 | 0.1234 | 0.0288 | 0.0038 | 0.0054 |
| 13.48 to 14.52 | 0.0987 | 0.0713 | 0.0205 | 0.0034 | 0.0034 |
| 14.52 to 15.56 | 0.1096 | 0.0878 | 0.0178 | 0.0010 | 0.0031 |
| 15.56 to 16.59 | 0.1137 | 0.0956 | 0.0138 | 0.0009 | 0.0034 |
| 16.59 to 17.63 | 0.0809 | 0.0605 | 0.0170 | 0.0006 | 0.0028 |
| 17.63 to 18.67 | 0.0587 | 0.0397 | 0.0166 | 0.0002 | 0.0022 |
| 18.67 to 19.71 | 0.0262 | 0.0218 | 0.0030 | 0.0002 | 0.0012 |
| 19.71 to 20.74 | 0.0665 | 0.0586 | 0.0055 | 0.0002 | 0.0022 |
| 20.74 to 21.78 | 0.0579 | 0.0526 | 0.0033 | 0.0001 | 0.0019 |
| 21.78 to 22.82 | 0.0609 | 0.0543 | 0.0050 | 0.0001 | 0.0016 |
| 22.82 to 23.85 | 0.0288 | 0.0247 | 0.0036 | 0.0000 | 0.0004 |
| 23.85 to 24.89 | 0.0290 | 0.0247 | 0.0037 | 0.0000 | 0.0005 |
| 24.89 to 25.93 | 0.1068 | 0.0937 | 0.0083 | 0.0000 | 0.0048 |
| 25.93 to 26.97 | 0.0580 | 0.0534 | 0.0015 | 0.0000 | 0.0030 |
| 26.97 to 28.00 | 0.0877 | 0.0811 | 0.0016 | 0.0000 | 0.0050 |
| 28.00 to 29.04 | 0.0811 | 0.0768 | 0.0015 | 0.0001 | 0.0028 |
| 29.04 to 30.08 | 0.0347 | 0.0324 | 0.0010 | 0.0000 | 0.0013 |
| 30.08 to 31.11 | 0.0526 | 0.0499 | 0.0010 | 0.0001 | 0.0016 |

#### Heat capacity and entropy

With x = hν/kT, a mode adds k·x²eˣ/(eˣ − 1)² to the heat capacity, k[x/(eˣ − 1) − ln(1 − e⁻ˣ)] to the entropy, and hν/2 + kT ln(1 − e⁻ˣ) to the free energy. These are averaged over the mesh, and given per atom. The mean square frequency is 231.34 THz², which corresponds to a Debye temperature of (h/k)·√(5⟨ν²⟩/3) = 942 K.

| T (K) | Free energy (meV) | Energy (meV) | Entropy (k) | Cv (k) | Cv (J/(g K)) |
| --- | --- | --- | --- | --- | --- |
| 0 | 80.34 | 80.34 | 0.0000 | 0.0000 | 0.0000 |
| 30 | 80.31 | 80.42 | 0.0416 | 0.1121 | 0.0202 |
| 40 | 80.25 | 80.55 | 0.0857 | 0.2005 | 0.0360 |
| 50 | 80.16 | 80.76 | 0.1406 | 0.2954 | 0.0531 |
| 75 | 79.68 | 81.67 | 0.3070 | 0.5441 | 0.0978 |
| 100 | 78.82 | 83.11 | 0.4979 | 0.7939 | 0.1427 |
| 125 | 77.53 | 85.08 | 0.7008 | 1.0297 | 0.1851 |
| 150 | 75.80 | 87.53 | 0.9078 | 1.2436 | 0.2235 |
| 200 | 71.00 | 93.69 | 1.3168 | 1.6021 | 0.2880 |
| 250 | 64.48 | 101.22 | 1.7055 | 1.8803 | 0.3380 |
| 300 | 56.34 | 109.80 | 2.0681 | 2.0948 | 0.3765 |
| 350 | 46.69 | 119.20 | 2.4040 | 2.2604 | 0.4063 |
| 400 | 35.66 | 129.23 | 2.7146 | 2.3886 | 0.4294 |
| 450 | 23.34 | 139.74 | 3.0019 | 2.4888 | 0.4474 |
| 500 | 9.82 | 150.64 | 3.2684 | 2.5678 | 0.4616 |
| 600 | −20.46 | 173.30 | 3.7474 | 2.6816 | 0.4820 |
| 700 | −54.59 | 196.75 | 4.1668 | 2.7571 | 0.4956 |
| 800 | −92.13 | 220.75 | 4.5386 | 2.8093 | 0.5050 |
| 900 | −132.70 | 245.13 | 4.8717 | 2.8466 | 0.5117 |
| 1000 | −176.00 | 269.78 | 5.1731 | 2.8742 | 0.5166 |

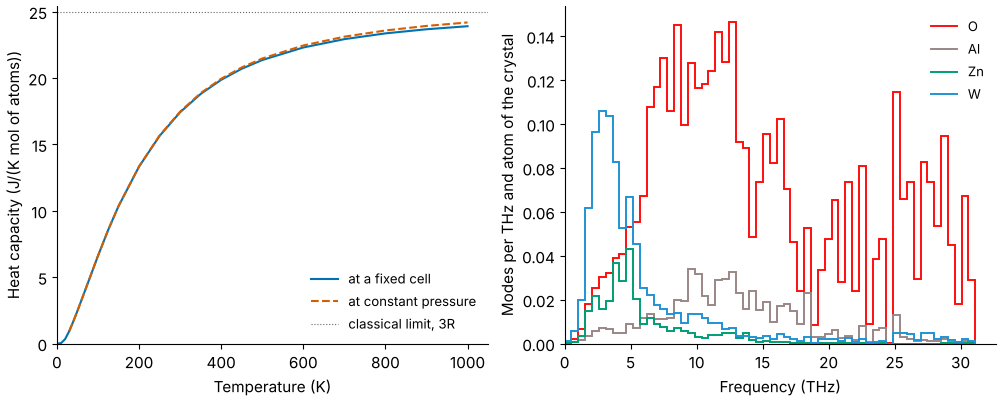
The lattice's heat capacity in F1 (left), and the density of the phonons from which it comes, divided among the elements by their shares of each mode's kinetic energy (right).

#### Stiffness

The cell was strained by ±0.6% in each of the six Voigt directions, with shears as engineering strains, and its atoms were relaxed each time. x, y and z are the Cartesian axes in which the conventional cell's unit vectors are a = (−0.177, −0.984, 0.000), b = (−1.000, 0.000, 0.000), c = (−0.002, −0.193, −0.981). Stresses are in GPa, and positive in tension.

| Strain | xx | yy | zz | yz | xz | xy | Energy (meV/atom) | Largest shift (Å) |
| --- | --- | --- | --- | --- | --- | --- | --- | --- |
| +xx | 1.103 | 0.435 | 0.371 | −0.008 | 0.027 | −0.150 | 0.239 | 0.015 |
| −xx | −1.137 | −0.453 | −0.387 | 0.008 | −0.025 | 0.155 | 0.244 | 0.015 |
| +yy | 0.434 | 0.953 | 0.362 | 0.004 | −0.007 | −0.118 | 0.206 | 0.014 |
| −yy | −0.454 | −0.984 | −0.375 | −0.003 | 0.008 | 0.124 | 0.211 | 0.014 |
| +zz | 0.380 | 0.374 | 1.303 | −0.042 | −0.036 | −0.103 | 0.279 | 0.022 |
| −zz | −0.377 | −0.361 | −1.264 | 0.056 | 0.065 | 0.110 | 0.274 | 0.024 |
| +yz | −0.008 | 0.003 | −0.046 | 0.360 | −0.041 | −0.002 | 0.078 | 0.013 |
| −yz | 0.008 | −0.003 | 0.051 | −0.359 | 0.044 | 0.001 | 0.077 | 0.013 |
| +xz | 0.026 | −0.007 | −0.046 | −0.040 | 0.289 | −0.037 | 0.062 | 0.010 |
| −xz | −0.026 | 0.008 | 0.055 | 0.045 | −0.281 | 0.038 | 0.061 | 0.010 |
| +xy | −0.157 | −0.124 | −0.108 | −0.001 | −0.038 | 0.419 | 0.090 | 0.013 |
| −xy | 0.149 | 0.118 | 0.104 | 0.002 | 0.037 | −0.418 | 0.090 | 0.013 |

Each column of the stiffness is the difference between two such stresses over 0.012. So C₁₁ = (1.103 − (−1.137))/0.012 = 186.7 GPa. Making the matrix symmetric and giving it the relaxed structure's symmetry changes no entry by more than 0.1 GPa.

| C (GPa) | xx | yy | zz | yz | xz | xy |
| --- | --- | --- | --- | --- | --- | --- |
| xx | 186.7 | 74.0 | 63.1 | −1.3 | 4.4 | −25.4 |
| yy | 74.0 | 161.4 | 61.3 | 0.5 | −1.2 | −20.2 |
| zz | 63.1 | 61.3 | 213.9 | −8.1 | −8.5 | −17.8 |
| yz | −1.3 | 0.5 | −8.1 | 60.0 | −7.1 | −0.3 |
| xz | 4.4 | −1.2 | −8.5 | −7.1 | 47.4 | −6.3 |
| xy | −25.4 | −20.2 | −17.8 | −0.3 | −6.3 | 69.7 |

Its least eigenvalue is 41.6 GPa, so it resists every strain. Its inverse is the compliance S, and one over the sum of S's upper left nine entries is the static bulk modulus under even pressure, 98.8 GPa.

#### Grüneisen parameters

The force constants were calculated again in each of the twelve strained cells. A mode with eigenvector e and angular frequency ω then has γᵢ = −⟨e|∂D/∂εᵢ|e⟩/(2ω²) = −∂ln ω/∂εᵢ, where D is the dynamical matrix, and its volume parameter is the mean of γ along x, y and z. The optical modes at Γ are these. Modes within 0.005 THz share their mean. No separate long-range electric term is added to the phonons, so the splitting of longitudinal from transverse optical modes is missing at Γ and rough near it.

| Mode | THz | Mostly | γ xx | γ yy | γ zz | γ volume |
| --- | --- | --- | --- | --- | --- | --- |
| 4 | 2.23 | W 63% | −0.79 | −0.82 | −0.33 | −0.65 |
| 5 | 2.92 | W 60% | −0.21 | 0.43 | −0.38 | −0.06 |
| 6 | 2.97 | W 72% | 0.24 | 0.92 | −0.32 | 0.28 |
| 7 | 3.59 | W 55% | 1.00 | 0.46 | 0.68 | 0.71 |
| 8 | 4.19 | Zn 37% | 1.25 | 0.23 | 1.14 | 0.87 |
| 9 | 4.51 | O 42% | −0.10 | 0.27 | 1.35 | 0.50 |
| 10 | 4.66 | W 42% | 0.68 | 0.05 | −0.25 | 0.16 |
| 11 | 5.25 | O 47% | 0.50 | 0.35 | 1.19 | 0.68 |
| 12 | 5.70 | O 49% | 0.69 | 0.63 | 1.39 | 0.90 |
| 13 | 5.81 | O 49% | 0.63 | 0.15 | 0.79 | 0.52 |
| 14 | 6.49 | O 70% | 1.22 | 2.03 | 1.05 | 1.43 |
| 15 | 6.86 | O 64% | −0.33 | 0.34 | 0.69 | 0.23 |
| 16 | 7.07 | O 73% | 0.27 | 0.35 | 0.52 | 0.38 |
| 17 | 7.56 | O 84% | 0.97 | 0.57 | 0.71 | 0.75 |
| 18 | 7.61 | O 73% | 0.11 | 0.38 | 0.29 | 0.26 |
| 19 | 8.08 | O 78% | 0.22 | 1.21 | 0.63 | 0.69 |
| 20 | 8.20 | O 83% | 0.20 | 0.28 | 0.68 | 0.39 |
| 21 | 8.75 | O 75% | 0.28 | 0.26 | 0.25 | 0.26 |
| 22 | 9.23 | O 46% | 1.93 | 3.22 | 1.29 | 2.15 |
| 23 | 9.35 | O 68% | 0.49 | 0.64 | 0.97 | 0.70 |
| 24 | 9.53 | O 78% | 0.15 | 0.61 | 0.68 | 0.48 |
| 25 | 9.98 | O 79% | 0.58 | 0.86 | 0.39 | 0.61 |
| 26 | 10.44 | O 67% | 1.04 | 1.11 | 0.22 | 0.79 |
| 27 | 10.62 | O 82% | 0.53 | 1.21 | 0.47 | 0.73 |
| 28 | 11.04 | O 86% | 0.21 | 0.18 | −0.03 | 0.12 |
| 29 | 11.19 | O 68% | 0.88 | 0.71 | 0.42 | 0.67 |
| 30 | 11.62 | O 80% | 0.56 | 0.83 | 0.59 | 0.66 |
| 31 | 12.15 | O 84% | 0.80 | 0.88 | 1.71 | 1.13 |
| 32 | 12.21 | O 69% | 0.31 | 0.38 | 0.17 | 0.28 |
| 33 | 12.57 | O 55% | 0.08 | −0.08 | −0.41 | −0.14 |
| 34 | 12.81 | O 73% | 0.84 | 0.59 | 0.72 | 0.72 |
| 35 | 13.14 | O 84% | 0.44 | 0.88 | 0.30 | 0.54 |
| 36 | 13.58 | O 87% | 0.91 | 1.14 | 1.30 | 1.12 |
| 37 | 13.86 | O 70% | 0.53 | 0.78 | 0.92 | 0.74 |
| 38 | 14.89 | O 79% | 1.31 | 1.19 | 1.05 | 1.18 |
| 39 | 15.04 | O 80% | 0.85 | 0.54 | 0.89 | 0.76 |
| 40 | 15.40 | O 84% | 1.09 | 1.16 | 1.11 | 1.12 |
| 41 | 16.11 | O 77% | 0.63 | 1.18 | 1.28 | 1.03 |
| 42 | 16.35 | O 88% | 0.71 | 0.67 | 1.24 | 0.87 |
| 43 | 16.87 | O 72% | 0.93 | 0.78 | 1.10 | 0.94 |
| 44 | 17.60 | O 68% | 1.00 | 0.77 | 1.48 | 1.08 |
| 45 | 20.09 | O 86% | 0.93 | 0.41 | 0.44 | 0.59 |
| 46 | 20.74 | O 92% | 0.78 | 0.45 | 1.02 | 0.75 |
| 47 | 21.80 | O 88% | 0.49 | 0.60 | 0.64 | 0.57 |
| 48 | 22.45 | O 92% | 0.36 | 0.45 | 0.53 | 0.45 |
| 49 | 23.34 | O 85% | 0.54 | 1.00 | 1.12 | 0.89 |
| 50 | 25.07 | O 86% | 0.47 | 0.34 | 0.56 | 0.46 |
| 51 | 25.59 | O 91% | 0.60 | 0.21 | 0.34 | 0.38 |
| 52 | 25.82 | O 92% | 0.12 | 0.13 | 0.27 | 0.17 |
| 53 | 26.79 | O 89% | 0.42 | 0.35 | 0.62 | 0.46 |
| 54 | 27.10 | O 92% | 0.39 | 0.23 | 0.15 | 0.26 |
| 55 | 28.20 | O 96% | 0.67 | 0.68 | 0.31 | 0.55 |
| 56 | 28.97 | O 96% | 0.41 | 0.23 | 0.29 | 0.31 |
| 57 | 30.11 | O 96% | 0.32 | 0.07 | 0.29 | 0.22 |

Over the whole mesh, with the branches numbered by frequency at each wave vector:

| Branch | Range (THz) | Mean γ | Its standard deviation | Heat capacity at 300 K (k) | Mostly |
| --- | --- | --- | --- | --- | --- |
| 1 | 0.31 to 2.24 | −0.76 | 0.83 | 0.993 | W 61% |
| 2 | 0.38 to 2.55 | −0.19 | 0.51 | 0.991 | W 64% |
| 3 | 0.58 to 2.94 | 0.13 | 0.46 | 0.987 | W 67% |
| 4 | 2.07 to 3.19 | 0.43 | 0.34 | 0.984 | W 67% |
| 5 | 2.46 to 3.50 | 0.67 | 0.30 | 0.980 | W 65% |
| 6 | 3.01 to 3.78 | 0.73 | 0.38 | 0.975 | W 63% |
| 7 | 3.53 to 4.16 | 0.86 | 0.36 | 0.970 | W 55% |
| 8 | 3.85 to 4.35 | 0.81 | 0.28 | 0.965 | W 44% |
| 9 | 4.35 to 4.79 | 0.61 | 0.25 | 0.956 | W 41% |
| 10 | 4.66 to 5.09 | 0.57 | 0.19 | 0.951 | W 40% |
| 11 | 4.88 to 5.40 | 0.46 | 0.25 | 0.945 | W 34% |
| 12 | 5.39 to 5.85 | 0.67 | 0.11 | 0.935 | O 50% |
| 13 | 5.77 to 6.35 | 0.60 | 0.22 | 0.926 | O 62% |
| 14 | 6.18 to 6.82 | 0.69 | 0.25 | 0.916 | O 68% |
| 15 | 6.35 to 7.00 | 0.50 | 0.28 | 0.909 | O 74% |
| 16 | 6.83 to 7.38 | 0.55 | 0.22 | 0.899 | O 75% |
| 17 | 7.19 to 7.59 | 0.54 | 0.17 | 0.892 | O 80% |
| 18 | 7.45 to 8.21 | 0.42 | 0.18 | 0.881 | O 78% |
| 19 | 7.60 to 8.45 | 0.45 | 0.24 | 0.871 | O 78% |
| 20 | 8.14 to 8.69 | 0.55 | 0.24 | 0.861 | O 79% |
| 21 | 8.48 to 9.07 | 0.64 | 0.22 | 0.852 | O 76% |
| 22 | 8.83 to 9.28 | 0.69 | 0.26 | 0.842 | O 75% |
| 23 | 9.22 to 9.65 | 0.72 | 0.29 | 0.830 | O 72% |
| 24 | 9.54 to 9.96 | 1.02 | 0.42 | 0.820 | O 69% |
| 25 | 9.78 to 10.33 | 0.78 | 0.32 | 0.809 | O 71% |
| 26 | 10.16 to 10.68 | 0.57 | 0.31 | 0.799 | O 73% |
| 27 | 10.38 to 10.93 | 0.44 | 0.29 | 0.789 | O 77% |
| 28 | 10.80 to 11.22 | 0.53 | 0.14 | 0.777 | O 81% |
| 29 | 11.05 to 11.77 | 0.52 | 0.15 | 0.764 | O 77% |
| 30 | 11.42 to 12.09 | 0.53 | 0.17 | 0.752 | O 78% |
| 31 | 11.51 to 12.32 | 0.68 | 0.19 | 0.744 | O 79% |
| 32 | 11.89 to 12.55 | 0.64 | 0.20 | 0.734 | O 72% |
| 33 | 12.39 to 12.77 | 0.64 | 0.27 | 0.722 | O 78% |
| 34 | 12.66 to 13.06 | 0.56 | 0.18 | 0.712 | O 76% |
| 35 | 12.92 to 13.56 | 0.57 | 0.18 | 0.698 | O 75% |
| 36 | 13.37 to 13.86 | 1.03 | 0.10 | 0.684 | O 84% |
| 37 | 13.77 to 14.57 | 0.72 | 0.10 | 0.664 | O 63% |
| 38 | 14.54 to 15.44 | 0.98 | 0.16 | 0.635 | O 78% |
| 39 | 14.89 to 15.68 | 1.04 | 0.13 | 0.623 | O 81% |
| 40 | 15.34 to 16.12 | 1.02 | 0.08 | 0.602 | O 88% |
| 41 | 15.99 to 16.41 | 0.87 | 0.13 | 0.587 | O 83% |
| 42 | 16.37 to 17.15 | 1.00 | 0.11 | 0.570 | O 77% |
| 43 | 16.91 to 18.01 | 0.86 | 0.09 | 0.544 | O 73% |
| 44 | 17.65 to 19.14 | 0.99 | 0.08 | 0.508 | O 67% |
| 45 | 19.33 to 20.62 | 0.60 | 0.08 | 0.460 | O 87% |
| 46 | 20.33 to 21.60 | 0.61 | 0.06 | 0.431 | O 88% |
| 47 | 21.36 to 22.24 | 0.49 | 0.04 | 0.399 | O 92% |
| 48 | 22.27 to 23.13 | 0.55 | 0.06 | 0.370 | O 89% |
| 49 | 23.36 to 24.50 | 0.81 | 0.05 | 0.335 | O 85% |
| 50 | 24.98 to 25.57 | 0.49 | 0.09 | 0.299 | O 87% |
| 51 | 25.19 to 26.08 | 0.44 | 0.09 | 0.290 | O 88% |
| 52 | 25.74 to 26.70 | 0.24 | 0.07 | 0.272 | O 92% |
| 53 | 26.75 to 27.37 | 0.37 | 0.10 | 0.252 | O 92% |
| 54 | 27.16 to 28.28 | 0.27 | 0.10 | 0.236 | O 92% |
| 55 | 28.22 to 28.97 | 0.43 | 0.07 | 0.220 | O 95% |
| 56 | 28.65 to 29.92 | 0.43 | 0.09 | 0.208 | O 94% |
| 57 | 30.12 to 31.11 | 0.24 | 0.04 | 0.184 | O 95% |

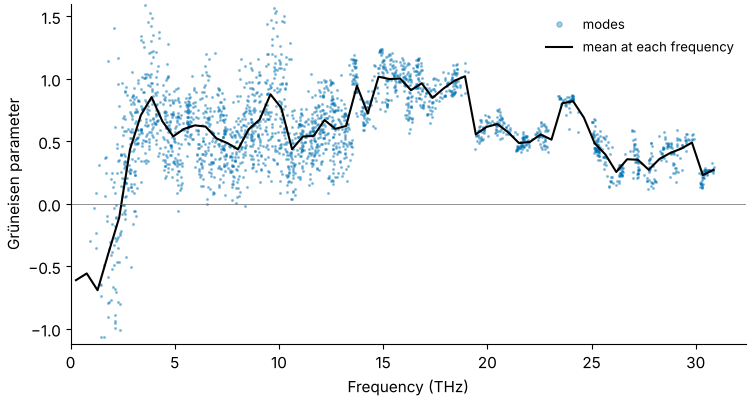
The volume Grüneisen parameters of 2,500 modes of F1 picked at random from the mesh, of which 27 lie outside the plot. A positive one softens as the crystal swells. Modes with a negative one hold 5.0% of the heat capacity at 300 K.

#### Expansion to first order

Warming at a fixed cell builds up a thermal pressure, positive in compression, whose slope with temperature is Σ c·γᵢ/V over the modes, where c is a mode's heat capacity. Letting the cell yield turns that into α = S·Σ c·γ/V. At 300 K, Cv = 2.0948 k per atom and V = 11.504 Å³ per atom, so Cv/V = 2.5141 MPa/K.

| Direction | γ, weighted by heat capacity | Thermal pressure's slope (MPa/K) | α (10⁻⁶/K) |
| --- | --- | --- | --- |
| xx | 0.528 | 1.329 | 3.25 |
| yy | 0.625 | 1.572 | 6.79 |
| zz | 0.589 | 1.480 | 3.63 |
| yz | −0.074 | −0.185 | −3.27 |
| xz | −0.108 | −0.271 | −5.74 |
| xy | −0.110 | −0.277 | −0.43 |

The first three add up to a volume coefficient of 13.7×10⁻⁶/K, and the shears are engineering strains. The tensor's principal values are 0.3, 5.6, 7.8×10⁻⁶/K. Zero-point motion alone swells the static cell by 0.62% in volume. The heat capacity at constant pressure adds T·V·α·C·α, which is 0.0057 k per atom at 300 K.

| T (K) | γ = αBV/Cv | α along a (10⁻⁶/K) | along b | along c | α volume | Volume over the static one (%) | Cp (J/(K mol of atoms)) |
| --- | --- | --- | --- | --- | --- | --- | --- |
| 30 | −0.006 | 0.23 | 0.16 | −0.54 | −0.01 | 0.624 | 0.932 |
| 40 | 0.153 | 0.47 | 0.32 | −0.61 | 0.37 | 0.624 | 1.667 |
| 50 | 0.252 | 0.74 | 0.49 | −0.57 | 0.90 | 0.625 | 2.457 |
| 75 | 0.376 | 1.50 | 0.89 | −0.24 | 2.48 | 0.629 | 4.525 |
| 100 | 0.433 | 2.34 | 1.22 | 0.20 | 4.17 | 0.638 | 6.603 |
| 125 | 0.467 | 3.15 | 1.52 | 0.65 | 5.83 | 0.650 | 8.566 |
| 150 | 0.489 | 3.89 | 1.82 | 1.10 | 7.39 | 0.667 | 10.348 |
| 200 | 0.517 | 5.10 | 2.38 | 1.92 | 10.06 | 0.711 | 13.339 |
| 250 | 0.531 | 5.98 | 2.86 | 2.59 | 12.12 | 0.766 | 15.665 |
| 300 | 0.537 | 6.60 | 3.25 | 3.12 | 13.67 | 0.831 | 17.464 |
| 350 | 0.541 | 7.06 | 3.56 | 3.52 | 14.84 | 0.902 | 18.857 |
| 400 | 0.542 | 7.40 | 3.80 | 3.83 | 15.73 | 0.979 | 19.941 |
| 450 | 0.543 | 7.65 | 3.99 | 4.07 | 16.41 | 1.059 | 20.791 |
| 500 | 0.543 | 7.85 | 4.15 | 4.25 | 16.94 | 1.143 | 21.465 |
| 600 | 0.543 | 8.12 | 4.37 | 4.52 | 17.69 | 1.316 | 22.446 |
| 700 | 0.543 | 8.30 | 4.51 | 4.69 | 18.18 | 1.496 | 23.109 |
| 800 | 0.543 | 8.41 | 4.61 | 4.81 | 18.52 | 1.679 | 23.576 |
| 900 | 0.543 | 8.50 | 4.69 | 4.90 | 18.76 | 1.866 | 23.920 |
| 1000 | 0.542 | 8.56 | 4.74 | 4.96 | 18.93 | 2.054 | 24.181 |

Under 30 K the mesh is too coarse for the few modes that count.

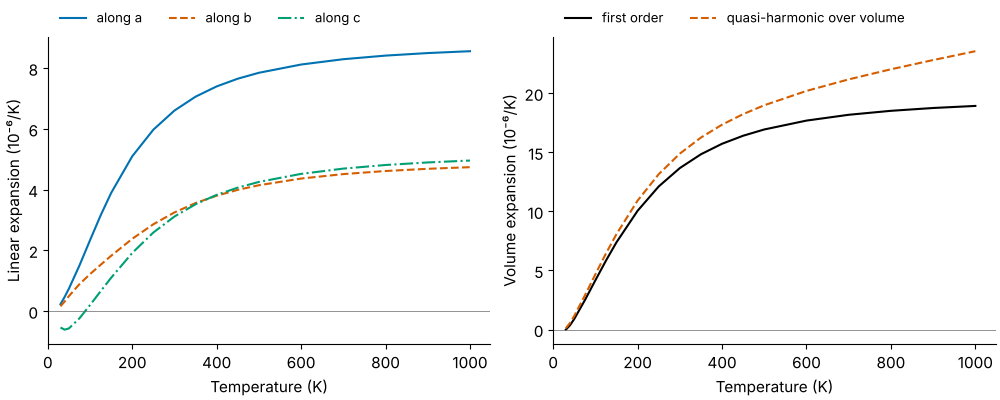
The coefficients of thermal expansion of F1, along the conventional cell's axes to first order (left) and of its volume (right). The quasi-harmonic curve ends where its least free energy leaves the volumes in the fit, or at 1,000 K.

#### The quasi-harmonic approximation over volume

At each of these volumes the cell's shape and the atoms were relaxed in the static potential, and the phonons were calculated again. Energies are in meV per atom, the static one being measured from the static minimum.

| Change (%) | Volume (Å³/atom) | Static energy | Static pressure (GPa) | Lowest mode (THz) | Mean (THz) | Phonons' free energy at 0 K | 300 K | 600 K | 900 K | In the fit |
| --- | --- | --- | --- | --- | --- | --- | --- | --- | --- | --- |
| −3.5 | 11.101 | 4.39 | 3.455 | 0.30 | 13.184 | 81.79 | 58.25 | −17.43 | −128.42 | yes |
| −2.0 | 11.274 | 1.43 | 2.006 | 0.29 | 13.091 | 81.21 | 57.51 | −18.60 | −130.06 | yes |
| −1.0 | 11.389 | 0.36 | 0.995 | 0.30 | 13.021 | 80.78 | 56.93 | −19.53 | −131.39 | yes |
| 0.0 | 11.504 | 0.00 | 0.000 | 0.31 | 12.950 | 80.34 | 56.34 | −20.46 | −132.70 | yes |
| 1.0 | 11.619 | 0.35 | −0.978 | 0.31 | 12.878 | 79.89 | 55.74 | −21.40 | −134.04 | yes |
| 2.0 | 11.734 | 1.40 | −1.929 | 0.31 | 12.806 | 79.44 | 55.14 | −22.37 | −135.42 | yes |
| 3.5 | 11.906 | 4.22 | −3.289 | 0.32 | 12.697 | 78.77 | 54.20 | −23.88 | −137.56 | yes |
| 5.0 | 12.079 | 8.45 | −4.557 | 0.32 | 12.588 | 78.09 | 53.23 | −25.46 | −139.82 | yes |
| 7.0 | 12.309 | 16.11 | −6.077 | 0.32 | 12.447 | 77.21 | 51.92 | −27.62 | −142.92 | yes |
| 9.5 | 12.597 | 28.51 | −7.672 | 0.32 | 12.279 | 76.17 | 50.24 | −30.49 | −147.08 | yes |

The static energy is fitted by a third-order Birch–Murnaghan curve, which gives the calculated pressures within 0.21 GPa, and the phonons' free energy by a parabola, which misses it at 300 K by at most 0.046 meV per atom. Their sum F is least at the equilibrium volume. There B = V·∂²F/∂V², α = (∂s/∂V)/B with s the entropy, and Cp = Cv + T·V·B·α².

| T (K) | Volume (Å³/atom) | B (GPa) | α volume (10⁻⁶/K) | The same to first order | Cp (J/(K mol of atoms)) |
| --- | --- | --- | --- | --- | --- |
| 0 | 11.5704 | 96.8 | 0.0 | 0.0 | 0.000 |
| 50 | 11.5704 | 96.7 | 1.2 | 0.9 | 2.464 |
| 75 | 11.5712 | 96.6 | 2.9 | 2.5 | 4.541 |
| 100 | 11.5723 | 96.4 | 4.7 | 4.2 | 6.627 |
| 125 | 11.5738 | 96.2 | 6.4 | 5.8 | 8.597 |
| 150 | 11.5756 | 96.0 | 8.1 | 7.4 | 10.384 |
| 200 | 11.5813 | 95.5 | 10.9 | 10.1 | 13.382 |
| 250 | 11.5884 | 95.0 | 13.2 | 12.1 | 15.709 |
| 300 | 11.5966 | 94.4 | 14.9 | 13.7 | 17.508 |
| 350 | 11.6056 | 93.9 | 16.3 | 14.8 | 18.900 |
| 400 | 11.6153 | 93.3 | 17.3 | 15.7 | 19.982 |
| 450 | 11.6257 | 92.6 | 18.2 | 16.4 | 20.831 |
| 500 | 11.6366 | 92.0 | 19.0 | 16.9 | 21.505 |
| 600 | 11.6594 | 90.7 | 20.2 | 17.7 | 22.486 |
| 700 | 11.6833 | 89.4 | 21.2 | 18.2 | 23.152 |
| 800 | 11.7087 | 88.1 | 22.0 | 18.5 | 23.627 |
| 900 | 11.7349 | 86.8 | 22.8 | 18.8 | 23.981 |
| 1000 | 11.7622 | 85.4 | 23.6 | 18.9 | 24.256 |

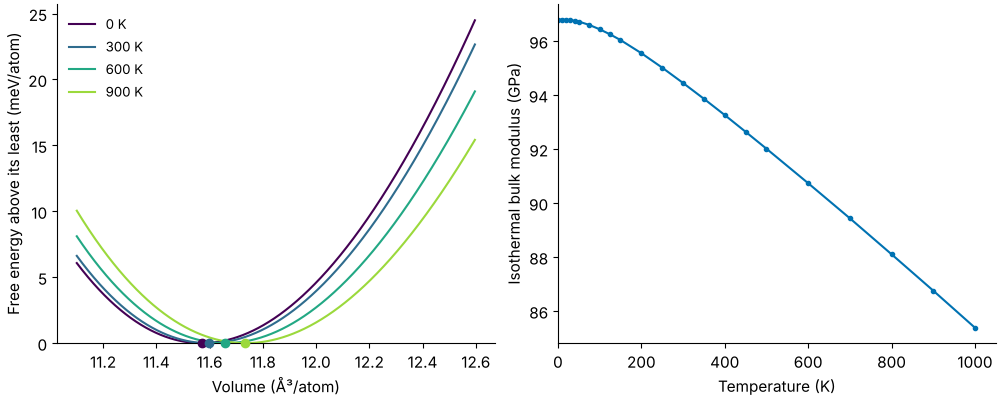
The fitted quasi-harmonic free energy of F1 against volume, each curve measured from its own lowest value, with a dot on each minimum that lies inside the range (left). The bulk modulus is the curvature at the minimum (right).

#### Error bars

The first-order calculation was repeated with a supercell of 1501 atoms, a mesh of 8×8×4 and strains of ±1.0%. Its lowest mode is 0.25i THz. At 300 K the two runs give the following.

| Run | α along a (10⁻⁶/K) | along b | along c | α volume | γ = αBV/Cv | Static B (GPa) | Cp (J/(K mol of atoms)) | Entropy (J/(K mol of atoms)) |
| --- | --- | --- | --- | --- | --- | --- | --- | --- |
| Main | 6.60 | 3.25 | 3.12 | 13.67 | 0.54 | 98.84 | 17.46 | 17.20 |
| Repeated | 6.56 | 3.12 | 3.35 | 13.74 | 0.54 | 98.87 | 17.46 | 17.19 |

The fit over volume was repeated without an outer volume.

| Fit | B (GPa) | α volume (10⁻⁶/K) |
| --- | --- | --- |
| All volumes | 94.45 | 14.89 |
| Without the smallest | 96.78 | 14.55 |
| Without the largest | 93.96 | 15.00 |

| Value | Source | Arithmetic | Change |
| --- | --- | --- | --- |
| Volume expansion, first order (10⁻⁶/K) | supercell, mesh and strain | 13.74 − 13.67 | 0.07 |
| Volume expansion, first order (10⁻⁶/K) | the two theories | 14.89 − 13.67 | 1.22 |
| Volume expansion, quasi-harmonic over volume (10⁻⁶/K) | the two theories | 13.67 − 14.89 | −1.22 |
| Volume expansion, quasi-harmonic over volume (10⁻⁶/K) | the fit's range | 14.55 − 14.89 | −0.34 |
| Grüneisen parameter, αBV/Cv | supercell, mesh and strain | 0.54 − 0.54 | 0.00 |
| Grüneisen parameter, αBV/Cv | the two theories | 1.22 × 0.0393, which is BV/Cv in 10⁶ K | 0.05 |
| Cp (J/(K mol of atoms)) | supercell, mesh and strain | 17.46 − 17.46 | 0.00 |
| Cp (J/(K mol of atoms)) | the expansion's bar | 2 × 1.22/13.67 × 0.05, which is Cp − Cv | 0.01 |
| Vibrational entropy (J/(K mol of atoms)) | supercell, mesh and strain | 17.19 − 17.20 | −0.01 |
| Static bulk modulus (GPa) | supercell, mesh and strain | 98.87 − 98.84 | 0.03 |
| Bulk modulus, quasi-harmonic over volume (GPa) | the fit's range | 96.78 − 94.45 | 2.33 |

A value's bar is the root of the sum of the squares of its changes, and at least one in the last place that is printed.

### The polymorph's values

| At 300 K | Value | Error bar | The bar covers |
| --- | --- | --- | --- |
| Volume expansion, first order (10⁻⁶/K) | 13.7 | ±1.2 | supercell, mesh and strain; the two theories |
| Volume expansion, quasi-harmonic over volume (10⁻⁶/K) | 14.9 | ±1.3 | the two theories; the fit's range |
| Grüneisen parameter, αBV/Cv | 0.54 | ±0.05 | supercell, mesh and strain; the two theories |
| Cp (J/(K mol of atoms)) | 17.46 | ±0.01 | supercell, mesh and strain; the expansion's bar |
| Vibrational entropy (J/(K mol of atoms)) | 17.20 | ±0.01 | supercell, mesh and strain |
| Static bulk modulus (GPa) | 98.8 | ±0.1 | supercell, mesh and strain |
| Bulk modulus, quasi-harmonic over volume (GPa) | 94.4 | ±2.3 | the fit's range |
| Cp (J/(g K)) | 0.378 | ±0.001 | supercell, mesh and strain; the expansion's bar |
| Debye temperature of the hot limit, from the mean square frequency (K) | 942 | not calculated | nothing |

The linear expansion of F1 at 300 K, to first order and in 10⁻⁶/K, is:

| Run | Along a | Along b | Along c | Least principal value | Middle | Greatest |
| --- | --- | --- | --- | --- | --- | --- |
| Main | 6.6 | 3.3 | 3.1 | 0.3 | 5.6 | 7.8 |
| Repeated with other settings | 6.6 | 3.1 | 3.3 | 0.5 | 5.6 | 7.7 |

No bar covers anharmonicity beyond the quasi-harmonic level or the functional's error. No separate long-range electric term is added to the phonons, so the splitting of longitudinal from transverse optical modes is missing at Γ and rough near it. Values above room temperature assume that the phase survives.

## Thermal conductivity of the lattice of polymorph F1

The phonons here are calculated in the learned interatomic potential that was used for the structure search.

Phonons carry heat in two ways. Each mode travels as a particle until it is scattered, which gives κ = Σ c·v·v·τ/V from its heat capacity c, group velocity v and lifetime τ. Where branches lie closer together than their widths, heat also passes between them like a wave. That second part, the coherence, comes from the terms of the Green–Kubo formula that join two different branches at one wave vector, each weighted by a Lorentzian of their difference in frequency with the sum of their widths. It is negligible in simple crystals, but its share grows with temperature, and it can dominate in large or soft cells. Both need the modes' widths, and so the cubic part of the energy.

Polymorph F1's values are those of ordering F1-1 (P1, 19 atoms) alone. It stands for 100% of the weight at 300 K, which is its own and that of any other orderings that weren't calculated and are assigned to it. It is periodic, so disorder among the sites isn't included.

### Polymorph F1

The structure (19 atoms in the primitive cell) is at rest in the potential, and its harmonic constants come from a supercell of 2850 atoms.

#### How anharmonic it is

Six supercells were drawn at each temperature from the harmonic phonons' own distribution of displacements, with zero-point motion and without modes under 0.3 THz. The measure is the rms of the force that the harmonic constants miss, over the rms of the whole force. The test's supercell is smaller than the phonons', and has harmonic constants of its own. Perturbation theory is taken here to be rough where that passes 0.4.

| T (K) | All atoms | O | Al | Zn | W |
| --- | --- | --- | --- | --- | --- |
| 100 | 0.158 | 0.147 | 0.217 | 0.243 | 0.153 |
| 300 | 0.189 | 0.179 | 0.246 | 0.300 | 0.179 |
| 600 | 0.264 | 0.259 | 0.313 | 0.396 | 0.242 |

#### Third-order force constants

Each atom of the primitive cell was moved by ±0.03 Å along each axis, together with each atom within 5.04 Å of it, in a supercell of 152 atoms. That took 35,532 supercells. From the force F on a third atom, Φ = −[F(+,+) − F(+,−) − F(−,+) + F(−,−)]/(4h²), where h is the step. The constants were kept for the 25,165 ordered sets of three atoms, the first in the primitive cell, that all lie within that range of one another. They should not depend on the order of the three, and averaging over the orders changed them by 0.28%. They should also sum to zero over any one atom, since moving the whole crystal costs nothing. The cut-off breaks that rule slightly, and restoring it changed them by 1.07%.

#### Widths

A mode decays into two others, or merges with one, at a rate given by the golden rule, and its width is that rate over 2π. The sum runs over a mesh of 360 wave vectors, of which 181 are distinct, with tetrahedra for the conservation of energy. Natural isotopes add a width that doesn't depend on temperature. Widths here are full widths in THz, and a lifetime is τ = 1/(2π × width). These are the optical modes at Γ. The rule fails for a mode that is wider than its frequency, and overstates the isotopes' width in a flat branch. No separate long-range electric term is added to the phonons, so the splitting of longitudinal from transverse optical modes is missing at Γ and rough near it.

| Mode | THz | Width at 100 K | 300 K | 600 K | From isotopes | Lifetime at 300 K (ps) |
| --- | --- | --- | --- | --- | --- | --- |
| 4 | 2.23 | 0.0036 | 0.0202 | 0.0449 | 0.0002 | 7.82 |
| 5 | 2.92 | 0.0056 | 0.0287 | 0.0628 | 0.0003 | 5.48 |
| 6 | 2.97 | 0.0035 | 0.0218 | 0.0494 | 0.0002 | 7.22 |
| 7 | 3.59 | 0.0054 | 0.0298 | 0.0669 | 0.0010 | 5.15 |
| 8 | 4.19 | 0.0109 | 0.0510 | 0.1105 | 0.0036 | 2.92 |
| 9 | 4.51 | 0.0130 | 0.0705 | 0.1564 | 0.0022 | 2.19 |
| 10 | 4.66 | 0.0132 | 0.0661 | 0.1462 | 0.0015 | 2.35 |
| 11 | 5.25 | 0.0145 | 0.0755 | 0.1656 | 0.0016 | 2.06 |
| 12 | 5.70 | 0.0168 | 0.0778 | 0.1706 | 0.0008 | 2.02 |
| 13 | 5.81 | 0.0161 | 0.0728 | 0.1567 | 0.0001 | 2.18 |
| 14 | 6.49 | 0.0403 | 0.1799 | 0.3871 | 0.0010 | 0.880 |
| 15 | 6.86 | 0.0229 | 0.1000 | 0.2165 | 0.0008 | 1.58 |
| 16 | 7.07 | 0.0177 | 0.0788 | 0.1727 | 0.0006 | 2.01 |
| 17 | 7.56 | 0.0249 | 0.1100 | 0.2369 | 0.0003 | 1.44 |
| 18 | 7.61 | 0.0232 | 0.0974 | 0.2099 | 0.0003 | 1.63 |
| 19 | 8.08 | 0.0577 | 0.2163 | 0.4554 | 0.0004 | 0.735 |
| 20 | 8.20 | 0.0288 | 0.1186 | 0.2575 | 0.0005 | 1.34 |
| 21 | 8.75 | 0.0365 | 0.1445 | 0.3098 | 0.0013 | 1.09 |
| 22 | 9.23 | 0.1072 | 0.3800 | 0.7942 | 0.0000 | 0.419 |
| 23 | 9.35 | 0.0328 | 0.1208 | 0.2578 | 0.0005 | 1.31 |
| 24 | 9.53 | 0.0302 | 0.1079 | 0.2296 | 0.0006 | 1.47 |
| 25 | 9.98 | 0.0721 | 0.2304 | 0.4791 | 0.0005 | 0.690 |
| 26 | 10.44 | 0.0526 | 0.1642 | 0.3448 | 0.0006 | 0.966 |
| 27 | 10.62 | 0.0847 | 0.2344 | 0.4754 | 0.0006 | 0.677 |
| 28 | 11.04 | 0.0485 | 0.1362 | 0.2795 | 0.0018 | 1.15 |
| 29 | 11.19 | 0.0576 | 0.1669 | 0.3454 | 0.0003 | 0.952 |
| 30 | 11.62 | 0.0698 | 0.2125 | 0.4455 | 0.0016 | 0.743 |
| 31 | 12.15 | 0.1057 | 0.2727 | 0.5682 | 0.0023 | 0.579 |
| 32 | 12.21 | 0.0720 | 0.2022 | 0.4242 | 0.0010 | 0.783 |
| 33 | 12.57 | 0.0746 | 0.2220 | 0.4850 | 0.0012 | 0.713 |
| 34 | 12.81 | 0.0637 | 0.1753 | 0.3654 | 0.0009 | 0.903 |
| 35 | 13.14 | 0.0887 | 0.2393 | 0.4935 | 0.0024 | 0.658 |
| 36 | 13.58 | 0.1434 | 0.3643 | 0.7624 | 0.0063 | 0.429 |
| 37 | 13.86 | 0.0904 | 0.2332 | 0.4759 | 0.0001 | 0.682 |
| 38 | 14.89 | 0.1182 | 0.2837 | 0.5723 | 0.0021 | 0.557 |
| 39 | 15.04 | 0.1127 | 0.2860 | 0.5805 | 0.0020 | 0.553 |
| 40 | 15.40 | 0.1130 | 0.2698 | 0.5540 | 0.0024 | 0.585 |
| 41 | 16.11 | 0.0977 | 0.2385 | 0.4836 | 0.0017 | 0.663 |
| 42 | 16.35 | 0.1241 | 0.2742 | 0.5389 | 0.0044 | 0.571 |
| 43 | 16.87 | 0.1641 | 0.3644 | 0.7292 | 0.0008 | 0.436 |
| 44 | 17.60 | 0.1296 | 0.3320 | 0.6693 | 0.0007 | 0.478 |
| 45 | 20.09 | 0.1720 | 0.3302 | 0.6234 | 0.0029 | 0.478 |
| 46 | 20.74 | 0.1574 | 0.2896 | 0.5410 | 0.0036 | 0.543 |
| 47 | 21.80 | 0.1614 | 0.2802 | 0.5095 | 0.0072 | 0.554 |
| 48 | 22.45 | 0.1911 | 0.3305 | 0.6020 | 0.0063 | 0.473 |
| 49 | 23.34 | 0.1595 | 0.2661 | 0.4808 | 0.0000 | 0.598 |
| 50 | 25.07 | 0.3717 | 0.5474 | 0.9445 | 0.0106 | 0.285 |
| 51 | 25.59 | 0.1384 | 0.2514 | 0.4653 | 0.0108 | 0.607 |
| 52 | 25.82 | 0.3138 | 0.4520 | 0.7740 | 0.0085 | 0.346 |
| 53 | 26.79 | 0.1887 | 0.2841 | 0.4912 | 0.0002 | 0.560 |
| 54 | 27.10 | 0.1374 | 0.2223 | 0.3946 | 0.0084 | 0.690 |
| 55 | 28.20 | 0.2185 | 0.3171 | 0.5335 | 0.0005 | 0.501 |
| 56 | 28.97 | 0.1723 | 0.2500 | 0.4199 | 0.0061 | 0.621 |
| 57 | 30.11 | 0.1403 | 0.2151 | 0.3655 | 0.0000 | 0.740 |

Over the whole mesh at 300 K, with the branches numbered by frequency and the means weighted by heat capacity:

| Branch | Mean THz | Heat capacity (kJ/(m³ K)) | Mean speed (km/s) | Mean width (THz) | Particle conductivity (mW/(m K)) |
| --- | --- | --- | --- | --- | --- |
| 1 | 1.76 | 62.6 | 1.347 | 0.0144 | 1325.1 |
| 2 | 1.99 | 62.4 | 1.453 | 0.0150 | 1221.1 |
| 3 | 2.44 | 62.2 | 1.341 | 0.0195 | 807.5 |
| 4 | 2.76 | 62.1 | 1.034 | 0.0216 | 230.3 |
| 5 | 3.11 | 61.9 | 0.894 | 0.0327 | 133.9 |
| 6 | 3.45 | 61.6 | 0.914 | 0.0413 | 94.6 |
| 7 | 3.80 | 61.3 | 0.743 | 0.0470 | 55.0 |
| 8 | 4.11 | 60.9 | 0.756 | 0.0494 | 48.5 |
| 9 | 4.58 | 60.4 | 0.598 | 0.0565 | 25.3 |
| 10 | 4.86 | 60.1 | 0.583 | 0.0615 | 23.0 |
| 11 | 5.17 | 59.7 | 0.647 | 0.0685 | 24.7 |
| 12 | 5.63 | 59.1 | 0.533 | 0.0673 | 16.2 |
| 13 | 6.02 | 58.5 | 0.598 | 0.0895 | 14.6 |
| 14 | 6.46 | 57.8 | 0.752 | 0.1124 | 19.3 |
| 15 | 6.74 | 57.4 | 0.788 | 0.1162 | 20.3 |
| 16 | 7.12 | 56.8 | 0.653 | 0.1206 | 13.6 |
| 17 | 7.37 | 56.3 | 0.581 | 0.1197 | 11.8 |
| 18 | 7.76 | 55.6 | 0.847 | 0.1107 | 23.6 |
| 19 | 8.11 | 55.0 | 0.768 | 0.1172 | 18.0 |
| 20 | 8.43 | 54.4 | 0.693 | 0.1285 | 13.5 |
| 21 | 8.74 | 53.8 | 0.704 | 0.1379 | 12.7 |
| 22 | 9.06 | 53.2 | 0.653 | 0.1465 | 10.1 |
| 23 | 9.44 | 52.4 | 0.635 | 0.1507 | 9.2 |
| 24 | 9.74 | 51.8 | 0.614 | 0.2128 | 7.0 |
| 25 | 10.07 | 51.1 | 0.692 | 0.2014 | 8.8 |
| 26 | 10.38 | 50.4 | 0.748 | 0.1547 | 12.8 |
| 27 | 10.68 | 49.8 | 0.573 | 0.1400 | 8.1 |
| 28 | 11.02 | 49.1 | 0.494 | 0.1466 | 5.4 |
| 29 | 11.40 | 48.2 | 0.719 | 0.1990 | 8.4 |
| 30 | 11.71 | 47.5 | 0.655 | 0.1936 | 6.9 |
| 31 | 11.94 | 47.0 | 0.713 | 0.2136 | 7.4 |
| 32 | 12.24 | 46.3 | 0.589 | 0.2535 | 4.2 |
| 33 | 12.56 | 45.6 | 0.472 | 0.2585 | 2.8 |
| 34 | 12.84 | 45.0 | 0.572 | 0.3086 | 3.1 |
| 35 | 13.21 | 44.1 | 0.598 | 0.2938 | 3.5 |
| 36 | 13.60 | 43.2 | 0.508 | 0.3252 | 2.3 |
| 37 | 14.13 | 42.0 | 0.657 | 0.2617 | 4.6 |
| 38 | 14.91 | 40.1 | 0.839 | 0.2771 | 6.5 |
| 39 | 15.24 | 39.4 | 0.731 | 0.2931 | 4.7 |
| 40 | 15.80 | 38.1 | 0.858 | 0.3166 | 6.4 |
| 41 | 16.22 | 37.1 | 0.485 | 0.2838 | 1.9 |
| 42 | 16.69 | 36.0 | 0.656 | 0.2793 | 3.8 |
| 43 | 17.40 | 34.4 | 1.031 | 0.3150 | 7.9 |
| 44 | 18.40 | 32.1 | 1.265 | 0.3326 | 13.3 |
| 45 | 19.81 | 29.1 | 1.057 | 0.3162 | 7.5 |
| 46 | 20.69 | 27.2 | 1.096 | 0.3235 | 8.2 |
| 47 | 21.69 | 25.2 | 0.705 | 0.3360 | 2.6 |
| 48 | 22.63 | 23.4 | 0.825 | 0.3174 | 3.7 |
| 49 | 23.86 | 21.2 | 1.061 | 0.3173 | 5.4 |
| 50 | 25.20 | 18.9 | 0.615 | 0.4277 | 1.3 |
| 51 | 25.54 | 18.3 | 0.890 | 0.3559 | 2.8 |
| 52 | 26.28 | 17.2 | 0.862 | 0.3818 | 3.2 |
| 53 | 27.12 | 15.9 | 0.703 | 0.2599 | 2.4 |
| 54 | 27.85 | 14.9 | 0.804 | 0.2493 | 3.8 |
| 55 | 28.61 | 13.9 | 0.936 | 0.2648 | 3.7 |
| 56 | 29.22 | 13.1 | 1.339 | 0.2769 | 6.1 |
| 57 | 30.48 | 11.6 | 0.848 | 0.2339 | 3.1 |

The heat capacity comes to 2.51 MJ/(m³ K), and the last column to 4.36 W/(m K). The mean mode moves at 0.77 km/s and has a width of 0.16 THz, against a mean spacing between branches of 31.11/57 = 0.55 THz. Weighted by the particle conductivity, the median speed is 2.47 km/s, the median lifetime 18 ps and the median mean free path 51 nm.

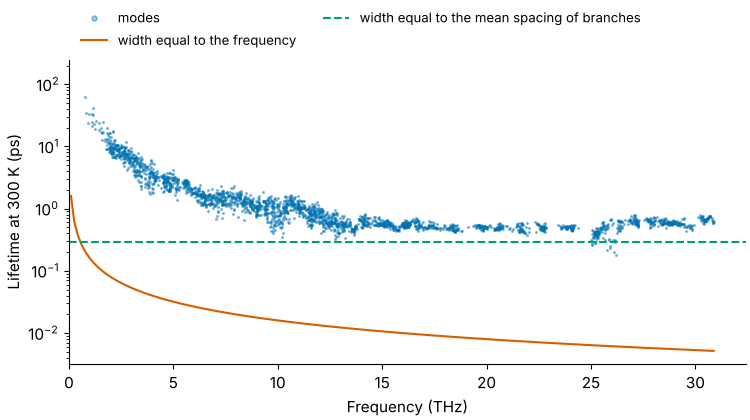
The lifetimes at 300 K of 2,500 modes of F1, picked at random from the mesh's distinct wave vectors. Modes below the dashed line overlap their neighbours, as do some above it where branches crowd. Below the solid line a mode would hardly oscillate, and none of those drawn lies there.

#### The conductivity

Conductivities are in W/(m K). x, y and z are the Cartesian axes in which the conventional cell's unit vectors are a = (−0.177, −0.984, 0.000), b = (−1.000, 0.000, 0.000), c = (−0.002, −0.193, −0.981).

| T (K) | xx | yy | zz | yz | xz | xy | Mean as particles | Mean between branches | Mean in total | Width ÷ frequency, capped at 100%, mean by heat capacity |
| --- | --- | --- | --- | --- | --- | --- | --- | --- | --- | --- |
| 50 | 78.226 | 63.833 | 57.388 | −1.883 | −1.360 | −10.601 | 66.479 | 0.003 | 66.482 | 0.1% |
| 100 | 23.261 | 18.612 | 17.536 | −0.257 | −0.248 | −2.915 | 19.771 | 0.032 | 19.803 | 0.3% |
| 150 | 12.456 | 9.919 | 9.638 | −0.111 | −0.126 | −1.435 | 10.579 | 0.092 | 10.671 | 0.6% |
| 200 | 8.473 | 6.751 | 6.654 | −0.072 | −0.082 | −0.935 | 7.131 | 0.162 | 7.293 | 0.9% |
| 300 | 5.355 | 4.295 | 4.288 | −0.051 | −0.046 | −0.572 | 4.355 | 0.291 | 4.646 | 1.5% |
| 400 | 4.075 | 3.298 | 3.320 | −0.047 | −0.030 | −0.431 | 3.171 | 0.394 | 3.564 | 2.0% |
| 500 | 3.380 | 2.760 | 2.800 | −0.047 | −0.022 | −0.354 | 2.507 | 0.473 | 2.980 | 2.6% |
| 600 | 2.942 | 2.422 | 2.476 | −0.047 | −0.017 | −0.305 | 2.078 | 0.536 | 2.613 | 3.1% |
| 750 | 2.522 | 2.098 | 2.171 | −0.046 | −0.013 | −0.256 | 1.656 | 0.608 | 2.264 | 3.8% |
| 900 | 2.253 | 1.891 | 1.978 | −0.045 | −0.011 | −0.224 | 1.378 | 0.663 | 2.041 | 4.6% |

At 300 K the principal values are 4.03, 4.30 and 5.61, and the terms between branches give 6% of the mean. From 300 to 600 K the mean goes as T to the power −0.83, where particles with a classical heat capacity would give −1. The value at 50 K hangs on few modes, and is the least sure.

With the heat capacity C, the mean conductivity gives the diffusivity κ/C, which sets how fast a change of temperature spreads, and the effusivity √(κC), which sets how much heat a surface takes up.

| T (K) | κ (W/(m K)) | C (MJ/(m³ K)) | Diffusivity (mm²/s) | Effusivity (W √s/(m² K)) |
| --- | --- | --- | --- | --- |
| 100 | 19.8 | 0.952 | 20.8 | 4340 |
| 300 | 4.65 | 2.51 | 1.85 | 3420 |
| 600 | 2.61 | 3.22 | 0.812 | 2900 |

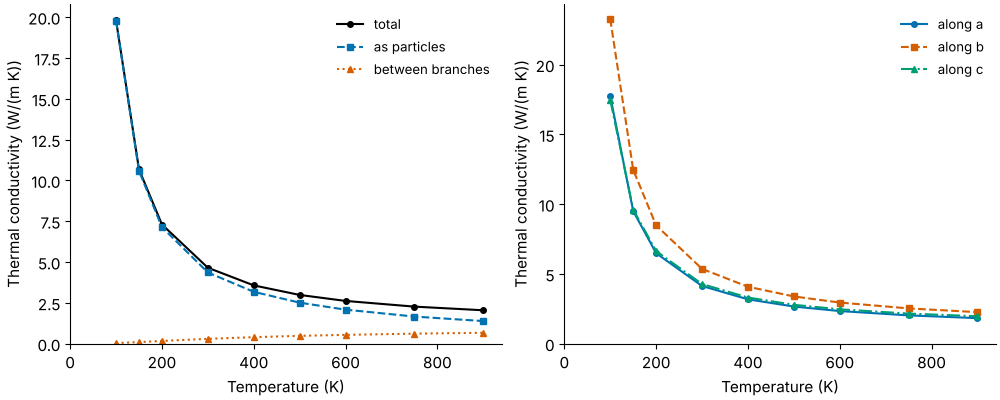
The lattice's thermal conductivity of F1, from the first run (on a mesh, with Lorentzian lines), as the mean over directions with its two parts (left), and in total along the conventional cell's axes (right).

#### Which phonons carry it

| Frequency (THz) | Particle conductivity at 300 K (mW/(m K)) |
| --- | --- |
| 0.00 to 1.55 | 2111.4 |
| 1.55 to 3.11 | 1567.7 |
| 3.11 to 4.66 | 258.8 |
| 4.66 to 6.21 | 81.2 |
| 6.21 to 7.77 | 76.6 |
| 7.77 to 9.32 | 67.8 |
| 9.32 to 10.88 | 44.9 |
| 10.88 to 12.43 | 32.2 |
| 12.43 to 13.98 | 12.5 |
| 13.98 to 15.54 | 15.5 |
| 15.54 to 17.09 | 12.3 |
| 17.09 to 18.64 | 17.6 |
| 18.64 to 20.20 | 8.3 |
| 20.20 to 21.75 | 11.5 |
| 21.75 to 23.31 | 5.0 |
| 23.31 to 24.86 | 5.4 |
| 24.86 to 26.41 | 6.6 |
| 26.41 to 27.97 | 6.2 |
| 27.97 to 29.52 | 9.5 |
| 29.52 to 31.07 | 4.1 |

| Mean free path up to (nm) | Share of the particle conductivity |
| --- | --- |
| 0.48 | 1.0% |
| 0.96 | 3.7% |
| 1.9 | 8.1% |
| 3.9 | 12.3% |
| 7.7 | 17.6% |
| 15 | 27.1% |
| 31 | 40.7% |
| 62 | 56.6% |
| 124 | 76.5% |
| 247 | 96.0% |

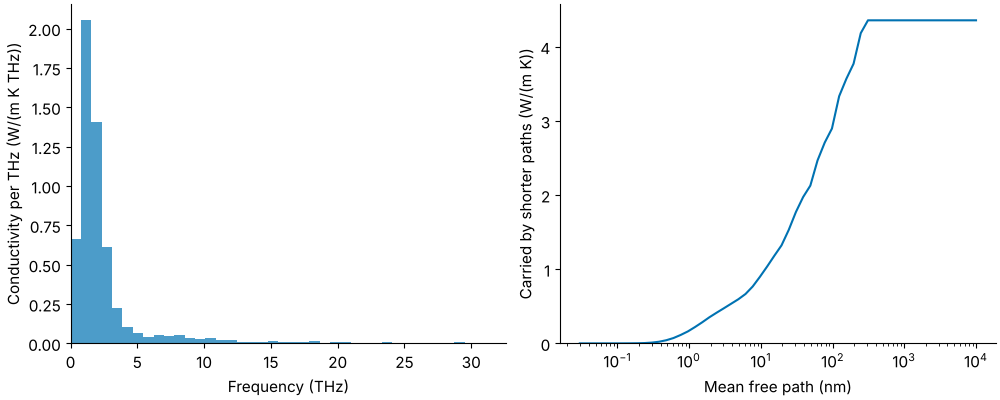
Which phonons of F1 carry the particle part of the conductivity at 300 K, by frequency (left) and accumulated over mean free path (right). Half of it comes from under 1.6 THz, and half from paths shorter than 51 nm.

Walls a distance L apart add a rate of about v/L to each mode. This is the mean conductivity with them, taking the terms between branches as unchanged, beside that of an isotopically pure crystal.

| T (K) | Large crystal | L = 10 nm | L = 30 nm | L = 100 nm | L = 1,000 nm | No isotopes |
| --- | --- | --- | --- | --- | --- | --- |
| 100 | 19.8 | 1.62 | 3.35 | 6.52 | 14.7 | 20.4 |
| 300 | 4.65 | 1.54 | 2.26 | 3.16 | 4.35 | 4.68 |
| 600 | 2.61 | 1.42 | 1.79 | 2.18 | 2.55 | 2.62 |

#### Convergence

At 300 K, as means over directions in W/(m K):

| Run | Wave vectors | Range of the constants (Å) | As particles | Between branches | Total |
| --- | --- | --- | --- | --- | --- |
| Main | 360 | 5.04 | 4.355 | 0.291 | 4.646 |
| Coarser mesh | 168 | 5.04 | 3.912 | 0.294 | 4.206 |
| Coarser mesh and shorter range | 168 | 4.13 | 3.058 | 0.308 | 3.365 |

The runs' differences give an error bar on the mean at 300 K. Where the finer mesh gives more, what a mesh misses is taken to go as its spacing.

| Source | Arithmetic | Change (W/(m K)) |
| --- | --- | --- |
| Mesh, carried on to an endless one | (4.646 − 4.206)/(∛(360/168) − 1) | 1.521 |
| Range of the constants | 3.365 − 4.206 | −0.841 |

The root of the sum of their squares is 1.738 W/(m K).

A finite mesh misses the longest sound waves, and relaxation times treat collisions that keep the crystal momentum as if they resisted the flow. Both tend to make the value too low, and leaving out four-phonon scattering and defects makes it too high.

### The polymorph's values

At 300 K the mean is 4.6 ± 1.7 W/(m K). That bar is the mean's alone, and covers the mesh and the range of the third-order constants, but those constants weren't tested against DFT for F1. It doesn't cover the harmonic supercell's size, four-phonon scattering, the shift of frequencies with temperature or defects, which may matter more.

At 300 K F1 conducts 4.13, 5.35 and 4.27 W/(m K) along its conventional axes a, b and c. Half of its particle part comes from mean free paths under 51 nm, and grains of 30 nm would bring the mean down to 2.26 W/(m K).

In F1 a shorter range for the third-order constants changes the value by −20%, so it isn't converged in that range. No separate long-range electric term is added to the phonons, so the splitting of longitudinal from transverse optical modes is missing at Γ and rough near it. The values are for a perfect crystal, and assume that the phase survives at each temperature.



## Powder patterns and thermal motion of polymorph F1

DFT here is VASP in r²SCAN+rVV10.

The phonons here are calculated in the learned interatomic potential that was used for the structure search.

A powder pattern is how a laboratory would recognise the phase. The lines' places follow from the cell by Bragg's law, λ = 2d sin θ, and their strengths from the structure factor F = Σ f·exp(−2π² g·U·g)·exp(2πi g·r), summed over the atoms. Here g is the reciprocal vector of length 1/d, r an atom's place, U its tensor of mean square displacements, and f its scattering strength. For X-rays f starts at the atomic number and falls with sin θ/λ, and for neutrons it's a fixed length, which doesn't grow with the atomic number. Both come from standard tables for neutral, natural atoms. The wavelength is set to λ = 1.5406 Å (copper Kα₁) throughout.

Polymorph F1's values are those of ordering F1-1 (P1, 19 atoms) alone. It stands for 100% of the weight at 300 K, which is its own and that of any other orderings that weren't calculated and are assigned to it. It is periodic, so disorder among the sites isn't included.

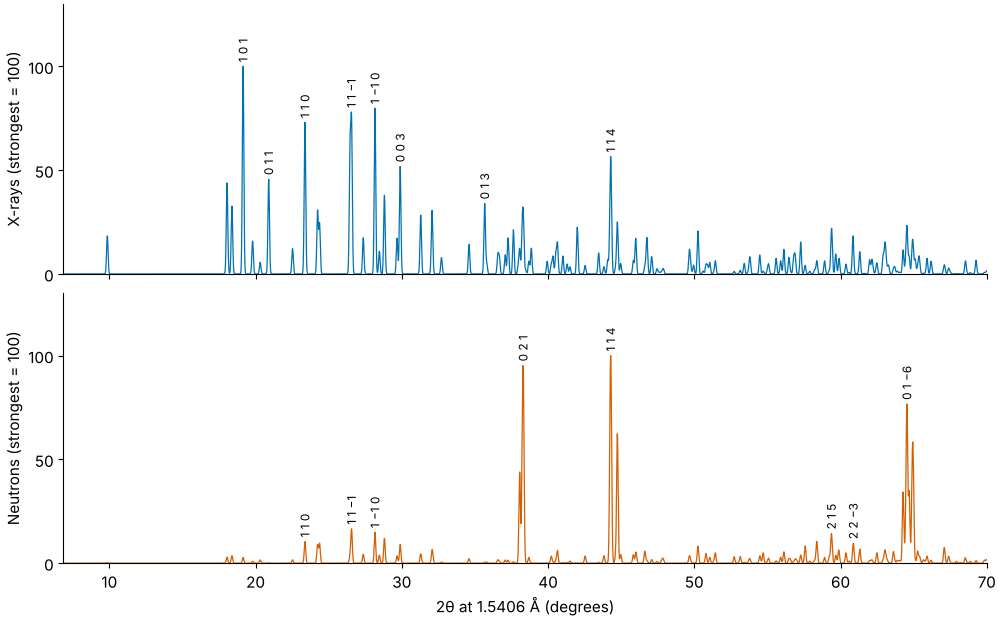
The calculated powder pattern of F1, for X-rays (top) and neutrons (bottom). Lines are given a full width of 0.12°, and some strong peaks are labelled, in the conventional cell of F1, by the reflection that adds the most at their top.

### Polymorph F1

DFT's static cell, in P1, has a = 4.975, b = 4.982 and c = 9.108 Å, with α = 89.8°, β = 79.1° and γ = 79.7°. The thermal strain comes from the learned potential's phonons in twelve strained cells. To first order it is the elastic compliance times Σ E·γ/V, where E is a mode's energy with its zero-point part, γ its Grüneisen tensor and V the volume. At 300 K that gives 0.35%, 0.22% and 0.24% along a, b and c. The cell then has a = 4.993, b = 4.993 and c = 9.130 Å, with α = 89.9°, β = 79.1° and γ = 79.7°, which is 0.8% larger in volume. The fractional coordinates are left as DFT's.

#### Thermal motion

An atom of mass m has U = Σ E·e·e*/(m·ω²), averaged over the mesh's wave vectors and summed over the branches, where E is a mode's energy with its zero-point part and e the atom's part of its eigenvector. These come from the learned potential's harmonic phonons, on a mesh of 12×12×6. A finite mesh misses a little of the longest waves' motion. At 300 K the distinct sites have the following, in Å², with B = 8π²U for the mean.

| Element and Wyckoff letter | x | y | z | Least U | Middle | Greatest | Mean U | B |
| --- | --- | --- | --- | --- | --- | --- | --- | --- |
| O a | 0.9785 | 0.2774 | 0.5511 | 0.0041 | 0.0054 | 0.0073 | 0.0056 | 0.44 |
| O a | 0.8132 | 0.1890 | 0.8539 | 0.0045 | 0.0051 | 0.0079 | 0.0058 | 0.46 |
| O a | 0.9511 | 0.4702 | 0.2557 | 0.0045 | 0.0068 | 0.0110 | 0.0074 | 0.59 |
| O a | 0.6766 | 0.9484 | 0.5005 | 0.0046 | 0.0052 | 0.0097 | 0.0065 | 0.51 |
| O a | 0.5981 | 0.7295 | 0.7909 | 0.0042 | 0.0091 | 0.0101 | 0.0078 | 0.61 |
| O a | 0.7527 | 0.9890 | 0.2183 | 0.0043 | 0.0052 | 0.0071 | 0.0056 | 0.44 |
| O a | 0.4264 | 0.2818 | 0.7222 | 0.0039 | 0.0048 | 0.0082 | 0.0057 | 0.45 |
| O a | 0.5050 | 0.4479 | 0.4105 | 0.0041 | 0.0049 | 0.0082 | 0.0057 | 0.45 |
| O a | 0.5443 | 0.5671 | 0.0903 | 0.0047 | 0.0097 | 0.0102 | 0.0082 | 0.65 |
| O a | 0.2359 | 0.9412 | 0.3165 | 0.0040 | 0.0085 | 0.0093 | 0.0073 | 0.58 |
| O a | 0.0955 | 0.6442 | 0.9399 | 0.0052 | 0.0103 | 0.0108 | 0.0088 | 0.69 |
| O a | 0.1144 | 0.7657 | 0.6415 | 0.0042 | 0.0089 | 0.0090 | 0.0073 | 0.58 |
| O a | 0.3067 | 0.1396 | 0.0163 | 0.0054 | 0.0091 | 0.0103 | 0.0083 | 0.65 |
| Al a | 0.5745 | 0.6994 | 0.2709 | 0.0042 | 0.0054 | 0.0064 | 0.0053 | 0.42 |
| Al a | 0.2680 | 0.4290 | 0.5764 | 0.0039 | 0.0041 | 0.0053 | 0.0044 | 0.35 |
| Zn a | 0.9625 | 0.0097 | 0.0185 | 0.0052 | 0.0081 | 0.0100 | 0.0078 | 0.61 |
| W a | 0.7706 | 0.9696 | 0.6897 | 0.0031 | 0.0034 | 0.0047 | 0.0037 | 0.30 |
| W a | 0.9087 | 0.1708 | 0.3576 | 0.0033 | 0.0035 | 0.0039 | 0.0036 | 0.28 |
| W a | 0.4206 | 0.4329 | 0.9363 | 0.0034 | 0.0046 | 0.0052 | 0.0044 | 0.35 |

| T (K) | Mean U of O | Mean U of Al | Mean U of Zn | Mean U of W |
| --- | --- | --- | --- | --- |
| 0 | 0.0030 | 0.0019 | 0.0018 | 0.0008 |
| 100 | 0.0037 | 0.0025 | 0.0031 | 0.0015 |
| 200 | 0.0052 | 0.0036 | 0.0053 | 0.0027 |
| 300 | 0.0069 | 0.0049 | 0.0078 | 0.0039 |
| 400 | 0.0088 | 0.0062 | 0.0102 | 0.0052 |
| 600 | 0.0127 | 0.0090 | 0.0152 | 0.0077 |
| 900 | 0.0187 | 0.0134 | 0.0227 | 0.0115 |

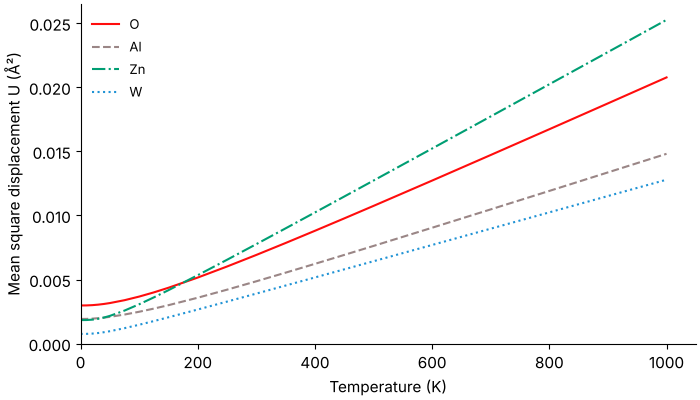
The harmonic mean square displacement along one direction in F1, averaged over directions and over each element's atoms. What remains at 0 K is zero-point motion.

#### The strongest X-ray line, worked through

For 1 0 1, d = 4.6320 Å, so 2θ = 19.15° and sin θ/λ = 0.1079 per Å. Each element's sum is over its atoms in the calculated cell of 19, and holds their phases and thermal factors.

| Element | f (electrons) | Sum, real part | Imaginary part |
| --- | --- | --- | --- |
| O | 7.13 | −0.132 | 0.602 |
| Al | 11.03 | 1.118 | −1.648 |
| Zn | 27.66 | 0.986 | −0.118 |
| W | 69.26 | −1.687 | 2.016 |

Adding f times each sum gives |F| = 145.3 electrons. The line's strength is |F|² times the number of equivalent reflections, 2, times the Lorentz and polarisation factor (1 + cos²2θ)/(sin²θ·cos θ) = 69.4. Neutrons have the same form without the factor 1 + cos²2θ.

#### Lines

From 2θ = 3.1° to 70°, 175 distinct reflections reach 1% of the strongest for X-rays or for neutrons. These are the 150 strongest. Reflections that overlap are listed apart.

| h k l | d (Å) | 2θ (°) | Equivalents | X-ray F (electrons) | X-ray strength (strongest = 100) | Neutron F (fm) | Neutron strength (strongest = 100) |
| --- | --- | --- | --- | --- | --- | --- | --- |
| 0 0 1 | 8.9620 | 9.86 | 2 | 31.7 | 18.3 | 1.1 | 0.4 |
| 0 1 0 | 4.9108 | 18.05 | 2 | 90.6 | 43.9 | 6.8 | 4.7 |
| 1 0 0 | 4.8222 | 18.38 | 2 | 79.7 | 32.7 | 7.7 | 5.8 |
| 1 0 1 | 4.6320 | 19.15 | 2 | 145.3 | 100.0 | 7.0 | 4.4 |
| 0 0 2 | 4.4810 | 19.80 | 2 | 59.9 | 15.8 | 4.1 | 1.5 |
| 0 1 −1 | 4.3682 | 20.31 | 2 | 36.7 | 5.7 | 5.5 | 2.5 |
| 0 1 1 | 4.2476 | 20.90 | 2 | 107.5 | 45.7 | 2.2 | 0.4 |
| 1 0 −1 | 3.9436 | 22.53 | 2 | 60.0 | 12.2 | 6.2 | 2.6 |
| 1 1 0 | 3.8023 | 23.38 | 2 | 152.9 | 73.1 | 16.5 | 16.8 |
| 1 1 1 | 3.6691 | 24.24 | 2 | 102.0 | 30.2 | 15.6 | 14.0 |
| 1 0 2 | 3.6487 | 24.38 | 2 | 91.3 | 23.9 | 16.3 | 15.1 |
| 0 1 −2 | 3.3662 | 26.46 | 2 | 154.9 | 57.9 | 10.4 | 5.3 |
| 1 1 −1 | 3.3528 | 26.56 | 2 | 171.0 | 69.9 | 23.2 | 26.0 |
| 0 1 2 | 3.2567 | 27.36 | 2 | 88.1 | 17.4 | 12.3 | 6.9 |
| 1 −1 0 | 3.1659 | 28.16 | 2 | 194.5 | 79.9 | 23.5 | 23.9 |
| 1 −1 1 | 3.1332 | 28.46 | 2 | 72.7 | 10.9 | 12.1 | 6.2 |
| 1 1 2 | 3.0965 | 28.81 | 2 | 137.2 | 37.9 | 21.5 | 19.2 |
| 1 0 −2 | 3.0083 | 29.67 | 2 | 95.5 | 17.2 | 12.0 | 5.7 |
| 0 0 3 | 2.9873 | 29.89 | 2 | 166.9 | 51.8 | 19.3 | 14.5 |
| −1 1 1 | 2.8562 | 31.29 | 2 | 129.8 | 28.4 | 14.3 | 7.3 |
| 1 0 3 | 2.7894 | 32.06 | 2 | 132.3 | 28.0 | 14.8 | 7.5 |
| 1 −1 2 | 2.7857 | 32.11 | 2 | 47.8 | 3.7 | 11.0 | 4.1 |
| 1 1 −2 | 2.7354 | 32.71 | 2 | 71.7 | 7.9 | 5.0 | 0.8 |
| 0 1 −3 | 2.5907 | 34.59 | 2 | 102.4 | 14.2 | 10.9 | 3.5 |
| 0 1 3 | 2.5154 | 35.67 | 2 | 163.2 | 33.8 | 5.1 | 0.7 |
| 1 1 3 | 2.5062 | 35.80 | 2 | 62.6 | 4.9 | 5.1 | 0.7 |
| 0 2 0 | 2.4554 | 36.57 | 2 | 87.0 | 9.1 | 9.7 | 2.5 |
| 2 0 1 | 2.4487 | 36.67 | 2 | 80.2 | 7.7 | 6.8 | 1.2 |
| −1 1 2 | 2.4233 | 37.07 | 2 | 88.8 | 9.2 | 9.7 | 2.4 |
| 2 0 0 | 2.4111 | 37.26 | 2 | 122.7 | 17.3 | 9.6 | 2.4 |
| 0 2 −1 | 2.3884 | 37.63 | 2 | 137.4 | 21.3 | 6.4 | 1.0 |
| 1 2 0 | 2.3685 | 37.96 | 2 | 56.0 | 3.5 | 1.7 | 0.1 |
| 2 1 1 | 2.3626 | 38.06 | 2 | 103.1 | 11.7 | 53.3 | 70.4 |
| 1 −1 3 | 2.3521 | 38.23 | 2 | 136.0 | 20.2 | 51.5 | 64.9 |
| 0 2 1 | 2.3483 | 38.30 | 2 | 99.2 | 10.7 | 53.9 | 71.1 |
| 1 0 −3 | 2.3466 | 38.33 | 2 | 110.4 | 13.2 | 49.8 | 60.6 |
| 1 2 1 | 2.3257 | 38.69 | 2 | 75.5 | 6.1 | 13.6 | 4.4 |
| 2 0 2 | 2.3160 | 38.85 | 2 | 108.7 | 12.4 | 3.1 | 0.2 |
| 1 2 −1 | 2.2557 | 39.94 | 2 | 78.4 | 6.1 | 1.9 | 0.1 |
| 0 0 4 | 2.2405 | 40.22 | 2 | 68.2 | 4.5 | 15.5 | 5.4 |
| 2 1 2 | 2.2343 | 40.33 | 2 | 92.5 | 8.3 | 6.0 | 0.8 |
| 2 0 −1 | 2.2241 | 40.53 | 2 | 99.0 | 9.4 | 9.5 | 2.0 |
| 1 1 −3 | 2.2182 | 40.64 | 2 | 123.7 | 14.5 | 20.9 | 9.6 |
| 1 0 4 | 2.1989 | 41.01 | 2 | 96.2 | 8.6 | 4.4 | 0.4 |
| 0 2 −2 | 2.1841 | 41.30 | 2 | 72.1 | 4.8 | 4.7 | 0.5 |
| 2 1 −1 | 2.1744 | 41.50 | 2 | 61.4 | 3.4 | 8.7 | 1.6 |
| 1 2 2 | 2.1496 | 42.00 | 2 | 159.7 | 22.5 | 3.1 | 0.2 |
| 0 2 2 | 2.1238 | 42.53 | 2 | 69.0 | 4.1 | 16.4 | 5.4 |
| 2 0 3 | 2.0807 | 43.46 | 2 | 111.3 | 10.1 | 5.5 | 0.6 |
| 0 1 −4 | 2.0644 | 43.82 | 2 | 65.9 | 3.5 | 17.3 | 5.8 |
| 2 −1 1 | 2.0527 | 44.08 | 2 | 92.6 | 6.8 | 4.0 | 0.3 |
| 1 1 4 | 2.0454 | 44.25 | 2 | 197.0 | 30.5 | 72.7 | 100.0 |
| 1 −2 0 | 2.0435 | 44.29 | 2 | 118.4 | 11.0 | 16.1 | 4.9 |
| 1 2 −2 | 2.0424 | 44.31 | 2 | 181.1 | 25.7 | 70.0 | 92.5 |
| 1 −2 1 | 2.0410 | 44.35 | 2 | 42.8 | 1.4 | 12.9 | 3.1 |
| −1 1 3 | 2.0290 | 44.62 | 2 | 63.5 | 3.1 | 17.0 | 5.4 |
| 2 −1 0 | 2.0241 | 44.74 | 2 | 179.9 | 24.8 | 73.4 | 100.0 |
| 2 1 3 | 2.0146 | 44.96 | 2 | 74.7 | 4.2 | 16.5 | 5.0 |
| 0 1 4 | 2.0133 | 44.99 | 2 | 35.2 | 0.9 | 10.1 | 1.9 |
| 2 −1 2 | 1.9784 | 45.83 | 2 | 94.5 | 6.5 | 19.1 | 6.5 |
| 2 0 −2 | 1.9718 | 45.99 | 2 | 152.7 | 16.8 | 15.3 | 4.2 |
| 1 −1 4 | 1.9704 | 46.02 | 2 | 25.3 | 0.5 | 16.7 | 4.9 |
| −1 2 1 | 1.9470 | 46.61 | 2 | 66.2 | 3.1 | 23.1 | 9.2 |
| 2 1 −2 | 1.9424 | 46.73 | 2 | 110.4 | 8.5 | 8.8 | 1.3 |
| 1 −2 2 | 1.9406 | 46.77 | 2 | 125.5 | 10.9 | 8.0 | 1.1 |
| 0 2 −3 | 1.9286 | 47.08 | 2 | 110.4 | 8.3 | 12.8 | 2.8 |
| 1 2 3 | 1.9145 | 47.45 | 2 | 60.9 | 2.5 | 8.5 | 1.2 |
| 2 2 0 | 1.9011 | 47.80 | 2 | 42.7 | 1.2 | 13.6 | 3.0 |
| 1 0 −4 | 1.8980 | 47.89 | 2 | 58.8 | 2.3 | 11.8 | 2.3 |
| 2 2 2 | 1.8345 | 49.65 | 2 | 121.6 | 9.0 | 16.9 | 4.4 |
| 1 1 −4 | 1.8327 | 49.71 | 2 | 83.8 | 4.2 | 11.5 | 2.0 |
| 2 0 4 | 1.8244 | 49.95 | 2 | 84.3 | 4.2 | 2.4 | 0.1 |
| 2 2 −1 | 1.8143 | 50.25 | 2 | 187.5 | 20.7 | 29.4 | 13.1 |
| 1 0 5 | 1.7960 | 50.80 | 2 | 86.8 | 4.3 | 22.3 | 7.5 |
| 0 0 5 | 1.7924 | 50.90 | 2 | 83.5 | 4.0 | 3.4 | 0.2 |
| −1 2 2 | 1.7874 | 51.06 | 2 | 98.8 | 5.5 | 17.4 | 4.5 |
| 2 1 4 | 1.7751 | 51.44 | 2 | 106.8 | 6.4 | 23.2 | 7.9 |
| −2 1 2 | 1.7348 | 52.72 | 2 | 47.8 | 1.2 | 18.9 | 5.0 |
| 2 0 −3 | 1.7222 | 53.14 | 2 | 59.1 | 1.8 | 19.3 | 5.2 |
| −1 1 4 | 1.7140 | 53.41 | 2 | 99.4 | 5.1 | 6.7 | 0.6 |
| 2 2 3 | 1.7032 | 53.78 | 2 | 94.4 | 4.5 | 13.8 | 2.6 |
| 0 1 −5 | 1.7021 | 53.82 | 2 | 94.0 | 4.5 | 9.3 | 1.2 |
| 0 2 −4 | 1.6831 | 54.47 | 2 | 136.0 | 9.1 | 20.5 | 5.6 |
| 2 2 −2 | 1.6764 | 54.71 | 2 | 52.6 | 1.3 | 24.5 | 8.0 |
| 0 1 5 | 1.6660 | 55.08 | 2 | 97.1 | 4.5 | 16.9 | 3.7 |
| 2 −1 4 | 1.6519 | 55.59 | 2 | 127.0 | 7.6 | 11.5 | 1.7 |
| 1 3 0 | 1.6433 | 55.91 | 2 | 114.5 | 6.1 | 16.3 | 3.4 |
| 3 0 1 | 1.6375 | 56.12 | 2 | 158.7 | 11.5 | 25.1 | 8.0 |
| 0 2 4 | 1.6283 | 56.47 | 2 | 131.8 | 7.9 | 15.9 | 3.2 |
| 1 3 1 | 1.6256 | 56.57 | 2 | 50.1 | 1.1 | 15.1 | 2.9 |
| 0 3 −1 | 1.6198 | 56.79 | 2 | 128.4 | 7.4 | 10.0 | 1.2 |
| 3 1 2 | 1.6172 | 56.89 | 2 | 135.9 | 8.2 | 4.6 | 0.3 |
| 3 1 0 | 1.6167 | 56.91 | 2 | 37.1 | 0.6 | 14.8 | 2.7 |
| 3 0 2 | 1.6142 | 57.00 | 2 | 13.4 | 0.1 | 12.3 | 1.9 |
| 1 3 −1 | 1.6073 | 57.27 | 2 | 137.9 | 8.3 | 16.4 | 3.3 |
| −1 2 3 | 1.6072 | 57.28 | 2 | 124.2 | 6.8 | 14.5 | 2.6 |
| 2 −2 1 | 1.5996 | 57.58 | 2 | 96.2 | 4.0 | 30.4 | 11.3 |
| 1 −2 4 | 1.5988 | 57.61 | 2 | 15.4 | 0.1 | 14.0 | 2.4 |
| 2 −2 0 | 1.5829 | 58.24 | 2 | 64.5 | 1.8 | 11.7 | 1.6 |
| 1 2 −4 | 1.5796 | 58.37 | 2 | 122.9 | 6.3 | 37.4 | 16.7 |
| 2 −2 2 | 1.5666 | 58.91 | 2 | 124.1 | 6.3 | 19.4 | 4.4 |
| 1 3 2 | 1.5590 | 59.22 | 2 | 60.4 | 1.5 | 20.3 | 4.8 |
| 2 1 5 | 1.5556 | 59.36 | 2 | 166.2 | 11.1 | 37.2 | 16.2 |
| −2 1 3 | 1.5546 | 59.40 | 2 | 160.9 | 10.4 | 23.3 | 6.3 |
| 0 3 −2 | 1.5543 | 59.42 | 2 | 81.5 | 2.7 | 15.0 | 2.6 |
| 1 1 −5 | 1.5484 | 59.67 | 2 | 122.5 | 6.0 | 2.8 | 0.1 |
| 2 2 4 | 1.5482 | 59.67 | 2 | 95.7 | 3.7 | 22.8 | 6.0 |
| 3 0 3 | 1.5440 | 59.85 | 2 | 31.2 | 0.4 | 12.9 | 1.9 |
| 3 1 3 | 1.5438 | 59.86 | 2 | 27.6 | 0.3 | 20.2 | 4.7 |
| 3 1 −1 | 1.5429 | 59.90 | 2 | 133.2 | 7.0 | 19.8 | 4.5 |
| 3 0 −1 | 1.5321 | 60.37 | 2 | 110.5 | 4.7 | 26.5 | 8.0 |
| 0 3 2 | 1.5214 | 60.84 | 2 | 151.7 | 8.8 | 10.2 | 1.2 |
| −2 2 1 | 1.5210 | 60.85 | 2 | 152.5 | 8.9 | 25.8 | 7.5 |
| 2 2 −3 | 1.5201 | 60.89 | 2 | 56.7 | 1.2 | 26.8 | 8.0 |
| 1 0 6 | 1.5107 | 61.31 | 2 | 169.3 | 10.8 | 31.3 | 10.9 |
| 2 1 −4 | 1.4960 | 61.98 | 2 | 135.1 | 6.7 | 13.0 | 1.8 |
| 2 −2 3 | 1.4924 | 62.15 | 2 | 127.4 | 5.9 | 13.1 | 1.9 |
| 2 3 0 | 1.4851 | 62.49 | 2 | 109.9 | 4.3 | 26.3 | 7.5 |
| 3 −1 1 | 1.4763 | 62.90 | 2 | 136.7 | 6.6 | 13.4 | 1.9 |
| 2 −1 5 | 1.4755 | 62.94 | 2 | 79.2 | 2.2 | 7.7 | 0.6 |
| 1 2 5 | 1.4738 | 63.02 | 2 | 162.9 | 9.4 | 26.2 | 7.3 |
| 3 2 0 | 1.4727 | 63.08 | 2 | 132.0 | 6.1 | 12.4 | 1.6 |
| 1 −3 1 | 1.4725 | 63.08 | 2 | 66.7 | 1.6 | 15.8 | 2.7 |
| 3 2 2 | 1.4683 | 63.29 | 2 | 104.6 | 3.8 | 4.1 | 0.2 |
| 3 −1 2 | 1.4616 | 63.61 | 2 | 77.4 | 2.1 | 28.8 | 8.8 |
| 1 3 3 | 1.4596 | 63.71 | 2 | 95.4 | 3.1 | 11.5 | 1.4 |
| 0 3 −3 | 1.4561 | 63.88 | 2 | 62.7 | 1.3 | 14.4 | 2.2 |
| 2 3 2 | 1.4481 | 64.27 | 2 | 184.5 | 11.5 | 72.9 | 55.1 |
| 2 3 −1 | 1.4449 | 64.43 | 2 | 104.6 | 3.7 | 36.2 | 13.6 |
| 3 0 4 | 1.4432 | 64.52 | 2 | 194.0 | 12.6 | 77.3 | 61.7 |
| 0 1 −6 | 1.4424 | 64.56 | 2 | 187.1 | 11.7 | 81.8 | 69.0 |
| 3 1 −2 | 1.4397 | 64.69 | 2 | 147.5 | 7.3 | 72.2 | 53.6 |
| 1 −3 2 | 1.4357 | 64.90 | 2 | 178.9 | 10.6 | 77.2 | 60.9 |
| 1 −1 6 | 1.4347 | 64.95 | 2 | 85.5 | 2.4 | 8.0 | 0.7 |
| −1 2 4 | 1.4342 | 64.97 | 2 | 156.4 | 8.1 | 77.0 | 60.5 |
| −1 3 1 | 1.4316 | 65.10 | 2 | 144.5 | 6.9 | 12.0 | 1.5 |
| 3 0 −2 | 1.4287 | 65.25 | 2 | 75.1 | 1.8 | 24.1 | 5.9 |
| −2 2 2 | 1.4281 | 65.28 | 2 | 65.8 | 1.4 | 18.7 | 3.5 |
| 1 −2 5 | 1.4265 | 65.37 | 2 | 149.3 | 7.3 | 14.8 | 2.2 |
| 0 2 5 | 1.4253 | 65.43 | 2 | 74.9 | 1.8 | 18.8 | 3.6 |
| 1 3 −3 | 1.4209 | 65.66 | 2 | 33.4 | 0.4 | 16.0 | 2.6 |
| 0 1 6 | 1.4160 | 65.91 | 2 | 137.8 | 6.1 | 22.1 | 4.9 |
| 3 −1 3 | 1.4109 | 66.18 | 2 | 105.5 | 3.5 | 13.6 | 1.8 |
| 3 2 3 | 1.4106 | 66.20 | 2 | 92.3 | 2.7 | 6.5 | 0.4 |
| 2 2 5 | 1.3941 | 67.09 | 2 | 86.4 | 2.3 | 31.3 | 9.6 |
| 1 2 −5 | 1.3885 | 67.39 | 2 | 94.7 | 2.7 | 23.3 | 5.3 |
| 2 2 −4 | 1.3677 | 68.56 | 2 | 123.9 | 4.5 | 13.8 | 1.8 |
| 1 0 −6 | 1.3554 | 69.26 | 2 | 150.9 | 6.6 | 14.5 | 2.0 |
| 1 3 4 | 1.3457 | 69.84 | 2 | 50.4 | 0.7 | 16.2 | 2.4 |
| 0 3 −4 | 1.3432 | 69.99 | 2 | 72.3 | 1.5 | 17.5 | 2.8 |

### Limits

Texture, absorption, anomalous scattering and diffuse scattering are left out. Each ordering is periodic, so lines that come only from its order would be weaker, broader or absent in a disordered sample. No separate long-range electric term is added to the phonons, so the splitting of longitudinal from transverse optical modes is missing at Γ and rough near it.

## Local structure and the atoms' vibrations of polymorph F1

The phonons here are calculated in the learned interatomic potential that was used for the structure search.

Total scattering and X-ray absorption fine structure see distances between atoms, blurred by vibration. Neighbours tend to move together, so the blur is less than their separate motions would give. For two atoms joined by the unit vector d, the mean square relative displacement is σ² = d·U₁·d + d·U₂·d − 2⟨(d·u₁)(d·u₂)⟩, where U is an atom's own mean square displacement and the last term is summed over all the phonons with their phases.

Polymorph F1's values are those of ordering F1-1 (P1, 19 atoms) alone. It stands for 100% of the weight at 300 K, which is its own and that of any other orderings that weren't calculated and are assigned to it. It is periodic, so disorder among the sites isn't included.

### Polymorph F1

The phonons are the learned potential's, from a supercell of 2850 atoms and a mesh of 12×12×6 wave vectors. Distances are those of its static structure, with no thermal expansion.

#### Near contacts

Each row is a set of contacts that symmetry makes equal, in the first shell of its two elements. Two elements are listed if their shortest distance is within 1.25 times the larger of their nearest-neighbour distances. A shell ends at the widest gap in their distances that begins within 1.35 times the shortest. σ² is in Å². The last column is the share of the two atoms' separate motion at 300 K that their moving together removes.

| Pair | Length (Å) | In the primitive cell | σ² at 20 K | σ² at 100 K | σ² at 200 K | σ² at 300 K | σ² at 450 K | σ² at 600 K | Correlation |
| --- | --- | --- | --- | --- | --- | --- | --- | --- | --- |
| Al–O | 1.745 | 1 | 0.0022 | 0.0022 | 0.0022 | 0.0024 | 0.0028 | 0.0032 | 71% |
| Al–O | 1.759 | 1 | 0.0023 | 0.0023 | 0.0023 | 0.0025 | 0.0029 | 0.0034 | 68% |
| Al–O | 1.774 | 1 | 0.0024 | 0.0024 | 0.0025 | 0.0028 | 0.0033 | 0.0039 | 73% |
| Al–O | 1.793 | 1 | 0.0026 | 0.0026 | 0.0027 | 0.0029 | 0.0035 | 0.0042 | 67% |
| Al–O | 1.803 | 1 | 0.0025 | 0.0026 | 0.0027 | 0.0030 | 0.0036 | 0.0044 | 66% |
| Al–O | 1.814 | 1 | 0.0027 | 0.0027 | 0.0029 | 0.0034 | 0.0042 | 0.0051 | 69% |
| Al–O | 1.829 | 1 | 0.0027 | 0.0027 | 0.0029 | 0.0032 | 0.0040 | 0.0048 | 66% |
| Al–O | 1.873 | 1 | 0.0030 | 0.0031 | 0.0035 | 0.0042 | 0.0054 | 0.0067 | 56% |
| Al–O | 2.023 | 1 | 0.0051 | 0.0056 | 0.0072 | 0.0093 | 0.0130 | 0.0168 | 24% |
| Zn–O | 1.925 | 1 | 0.0026 | 0.0027 | 0.0031 | 0.0037 | 0.0048 | 0.0060 | 77% |
| Zn–O | 1.936 | 1 | 0.0027 | 0.0027 | 0.0031 | 0.0037 | 0.0048 | 0.0060 | 66% |
| Zn–O | 1.942 | 1 | 0.0027 | 0.0028 | 0.0031 | 0.0037 | 0.0049 | 0.0061 | 66% |
| Zn–O | 1.949 | 1 | 0.0028 | 0.0029 | 0.0034 | 0.0041 | 0.0055 | 0.0070 | 77% |
| W–O | 1.743 | 1 | 0.0013 | 0.0013 | 0.0013 | 0.0013 | 0.0015 | 0.0017 | 83% |
| W–O | 1.752 | 1 | 0.0013 | 0.0013 | 0.0013 | 0.0013 | 0.0015 | 0.0017 | 86% |
| W–O | 1.756 | 1 | 0.0013 | 0.0013 | 0.0013 | 0.0014 | 0.0015 | 0.0017 | 87% |
| W–O | 1.768 | 1 | 0.0014 | 0.0014 | 0.0014 | 0.0015 | 0.0017 | 0.0019 | 82% |
| W–O | 1.781 | 1 | 0.0013 | 0.0013 | 0.0014 | 0.0014 | 0.0016 | 0.0018 | 81% |
| W–O | 1.796 | 1 | 0.0014 | 0.0014 | 0.0014 | 0.0015 | 0.0017 | 0.0019 | 83% |
| W–O | 1.810 | 1 | 0.0014 | 0.0014 | 0.0014 | 0.0015 | 0.0017 | 0.0020 | 84% |
| W–O | 1.874 | 1 | 0.0018 | 0.0018 | 0.0019 | 0.0022 | 0.0026 | 0.0032 | 75% |
| W–O | 1.920 | 1 | 0.0018 | 0.0018 | 0.0020 | 0.0022 | 0.0027 | 0.0033 | 73% |
| W–O | 1.922 | 1 | 0.0019 | 0.0019 | 0.0021 | 0.0024 | 0.0029 | 0.0035 | 73% |
| W–O | 1.953 | 1 | 0.0020 | 0.0020 | 0.0022 | 0.0025 | 0.0032 | 0.0039 | 68% |
| W–O | 2.028 | 1 | 0.0024 | 0.0025 | 0.0028 | 0.0034 | 0.0044 | 0.0055 | 60% |
| W–O | 2.071 | 1 | 0.0023 | 0.0024 | 0.0029 | 0.0035 | 0.0046 | 0.0059 | 58% |
| W–O | 2.085 | 1 | 0.0023 | 0.0025 | 0.0029 | 0.0035 | 0.0045 | 0.0057 | 57% |
| W–O | 2.105 | 1 | 0.0025 | 0.0027 | 0.0032 | 0.0038 | 0.0051 | 0.0065 | 59% |
| W–O | 2.201 | 1 | 0.0028 | 0.0030 | 0.0036 | 0.0046 | 0.0062 | 0.0079 | 44% |
| W–O | 2.205 | 1 | 0.0022 | 0.0026 | 0.0036 | 0.0047 | 0.0066 | 0.0084 | 46% |
| W–O | 2.248 | 1 | 0.0030 | 0.0033 | 0.0043 | 0.0055 | 0.0075 | 0.0097 | 38% |

Where a shell is narrow, a measurement sees its thermal σ² and the static variance of its lengths added together. By kind, and split at any gap of over 0.2 Å, these are:

| Pair | Contacts in the primitive cell | Mean length (Å) | Static variance (Å²) | Thermal σ² at 20 K (Å²) | At 300 K | Range of lengths (Å) | Range of σ² at 300 K |
| --- | --- | --- | --- | --- | --- | --- | --- |
| Al–O | 9 | 1.824 | 0.0063 | 0.0028 | 0.0037 | 1.745 to 2.023 | 0.0024 to 0.0093 |
| Zn–O | 4 | 1.938 | 0.0001 | 0.0027 | 0.0038 | 1.925 to 1.949 | 0.0037 to 0.0041 |
| W–O | 18 | 1.945 | 0.0284 | 0.0019 | 0.0027 | 1.743 to 2.248 | 0.0013 to 0.0055 |

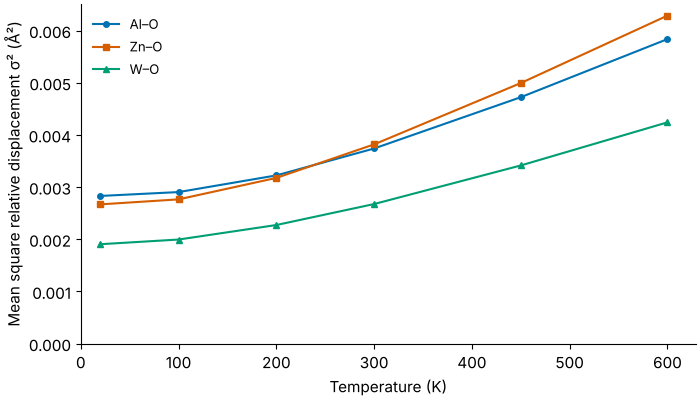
The mean σ² of each kind of near contact in F1. A stiff bond has a small value that rises slowly.

#### Pair distribution

Every pair within 13.5 Å adds a Gaussian of variance σ² at its distance. With ρᵢⱼ(r) the pairs of two elements per Å and per atom, each counted from both of its atoms, ρ the atoms per Å³ and w an element's weight, G(r) = Σ wᵢ·wⱼ·ρᵢⱼ(r)/(⟨w⟩²·r) − 4πr·ρ. Here ρ = 1/11.504. For X-rays w is taken as the atomic number, and for neutrons it is the natural element's scattering length in pymatgen's table. At 300 K, in 1/Å²:

| r (Å) | X-rays | neutrons |
| --- | --- | --- |
| 1.20 | −1.31 | −1.31 |
| 1.30 | −1.42 | −1.42 |
| 1.40 | −1.53 | −1.53 |
| 1.50 | −1.64 | −1.64 |
| 1.60 | −1.74 | −1.74 |
| 1.70 | −0.09 | −0.15 |
| 1.80 | 3.41 | 3.12 |
| 1.90 | 1.21 | 1.43 |
| 2.00 | 0.14 | 0.09 |
| 2.10 | −0.27 | −0.84 |
| 2.20 | −1.01 | −1.46 |
| 2.30 | −1.92 | −2.00 |
| 2.40 | −2.46 | −1.83 |
| 2.50 | −2.53 | −1.39 |
| 2.60 | −2.44 | −0.14 |
| 2.70 | −2.19 | 2.35 |
| 2.80 | −2.09 | 3.78 |
| 2.90 | −2.30 | 2.56 |
| 3.00 | −2.10 | 0.85 |
| 3.10 | 0.47 | 0.03 |
| 3.20 | 4.56 | −0.04 |
| 3.30 | 4.30 | 0.24 |
| 3.40 | 2.17 | 0.14 |
| 3.50 | −0.25 | −0.31 |
| 3.60 | −0.22 | −0.60 |
| 3.70 | −0.89 | −1.07 |
| 3.80 | −2.17 | −1.57 |
| 3.90 | −1.18 | −1.89 |
| 4.00 | −1.53 | −1.76 |
| 4.10 | −2.34 | −1.27 |
| 4.20 | −1.47 | −0.57 |
| 4.30 | −0.28 | 0.01 |
| 4.40 | 1.05 | 0.47 |
| 4.50 | 2.60 | 0.75 |
| 4.60 | 1.73 | 0.49 |
| 4.70 | 1.36 | 0.78 |
| 4.80 | 1.19 | 1.52 |
| 4.90 | 5.29 | 3.50 |
| 5.00 | 8.53 | 4.79 |
| 5.10 | 1.42 | 2.48 |
| 5.20 | −2.07 | −0.22 |
| 5.30 | −2.45 | −1.80 |
| 5.40 | −2.20 | −2.52 |
| 5.50 | −3.38 | −2.83 |
| 5.60 | −3.18 | −2.40 |
| 5.70 | −2.50 | −2.02 |
| 5.80 | −3.14 | −1.73 |
| 5.90 | −2.49 | −0.87 |
| 6.00 | −1.07 | 0.17 |
| 6.10 | 0.29 | 1.09 |
| 6.20 | 0.66 | 1.57 |
| 6.30 | 2.86 | 1.90 |
| 6.40 | 5.78 | 2.05 |
| 6.50 | 2.79 | 1.10 |
| 6.60 | 0.36 | 0.22 |
| 6.70 | 0.90 | −0.55 |
| 6.80 | −0.64 | −1.41 |
| 6.90 | −2.57 | −1.79 |
| 7.00 | −1.67 | −1.52 |
| 7.10 | −1.53 | −1.62 |
| 7.20 | −1.31 | −1.56 |
| 7.30 | 0.45 | −0.48 |
| 7.40 | 1.08 | 1.30 |
| 7.50 | 1.26 | 3.44 |
| 7.60 | 4.15 | 4.57 |
| 7.70 | 3.11 | 3.09 |
| 7.80 | −1.44 | 0.42 |
| 7.90 | −1.30 | −1.38 |
| 8.00 | −0.33 | −2.14 |

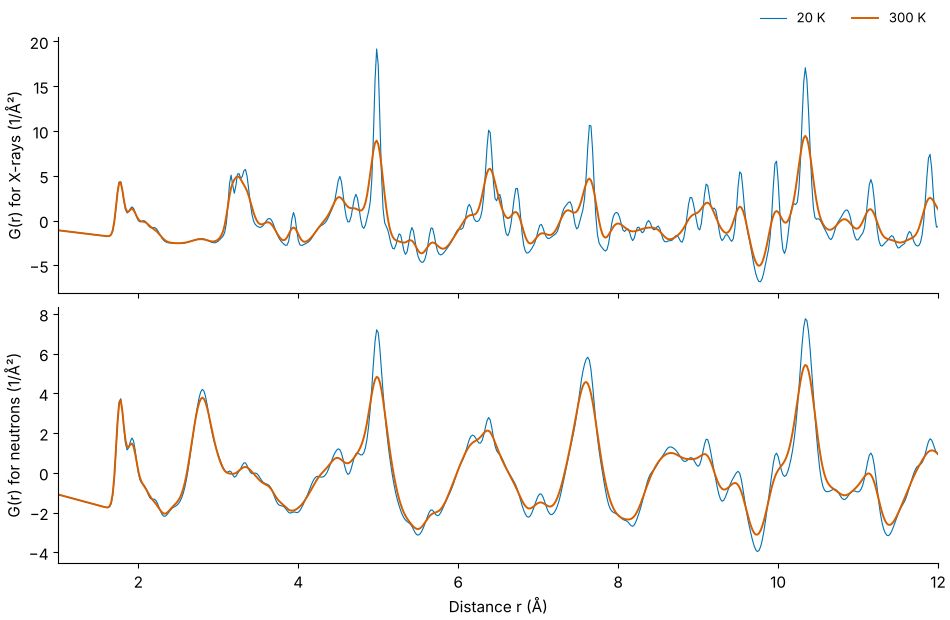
The reduced pair distribution function of F1 at 20 and 300 K, weighted for X-rays and for neutrons. The peaks' widths come from harmonic vibration alone, with no instrument's blur.

#### Kinetic energies and isotopes

An atom's kinetic energy K is half of its share of every mode's energy, and its mean force constant is its mass times its mean square angular frequency. K exceeds the classical 3kT/2 by an amount that, when hot, goes as the force constant over the mass, so among one element's sites the stiffest draws the heavy isotopes most. Modes too soft to count elsewhere are given their classical energy here. For a nominal isotope one unit heavier than the element's mean mass m, whether or not it has one, ln β = (K/kT − 3/2)/(m + 1), to first order in the mass. For the first site below at 300 K that is (57.415/25.852 − 1.5)/(16.00 + 1) = 42.41×10⁻³. Between two phases at equilibrium the difference of their 1000 ln β is the vibrational part of the fractionation, per thousand. In the heaviest elements the nucleus's size matters more.

| Element | Atoms | Nearest neighbour (Å) | K at 20 K (meV) | K at 300 K | K at 600 K | Force constant (N/m) | 1000 ln β at 300 K | At 600 K |
| --- | --- | --- | --- | --- | --- | --- | --- | --- |
| O | 1 | 1.793 | 46.452 | 57.415 | 87.850 | 272 | 42.41 | 11.71 |
| O | 1 | 1.922 | 47.349 | 57.653 | 87.910 | 272 | 42.95 | 11.78 |
| O | 1 | 1.768 | 45.637 | 58.367 | 88.757 | 301 | 44.58 | 12.74 |
| O | 1 | 1.874 | 45.923 | 57.204 | 87.733 | 269 | 41.93 | 11.58 |
| O | 1 | 1.743 | 46.348 | 59.314 | 89.509 | 324 | 46.73 | 13.60 |
| O | 1 | 1.829 | 48.942 | 59.081 | 88.804 | 297 | 46.20 | 12.80 |
| O | 1 | 1.759 | 47.915 | 58.655 | 88.646 | 294 | 45.23 | 12.62 |
| O | 1 | 1.745 | 46.896 | 58.466 | 88.668 | 296 | 44.80 | 12.64 |
| O | 1 | 1.810 | 44.831 | 58.169 | 88.743 | 302 | 44.12 | 12.73 |
| O | 1 | 1.781 | 45.917 | 58.798 | 89.120 | 312 | 45.56 | 13.16 |
| O | 1 | 1.752 | 47.180 | 59.888 | 89.800 | 331 | 48.04 | 13.93 |
| O | 1 | 1.774 | 47.779 | 60.031 | 89.815 | 331 | 48.36 | 13.95 |
| O | 1 | 1.756 | 47.312 | 59.614 | 89.562 | 324 | 47.41 | 13.66 |
| Al | 1 | 1.803 | 37.218 | 51.363 | 84.340 | 299 | 17.40 | 4.69 |
| Al | 1 | 1.745 | 42.893 | 55.245 | 86.620 | 403 | 22.76 | 6.27 |
| Zn | 1 | 1.925 | 17.919 | 42.360 | 79.417 | 196 | 2.09 | 0.54 |
| W | 1 | 1.743 | 19.192 | 43.857 | 80.346 | 846 | 1.06 | 0.29 |
| W | 1 | 1.768 | 18.916 | 43.743 | 80.281 | 826 | 1.04 | 0.29 |
| W | 1 | 1.752 | 18.731 | 43.916 | 80.410 | 871 | 1.08 | 0.30 |

### Limits

The motion is harmonic, so the peaks are symmetric. These values have no error bar of their own. No separate long-range electric term is added to the phonons, so the splitting of longitudinal from transverse optical modes is missing at Γ and rough near it.

## Optical properties of Al2ZnW3O13 in polymorph F1

Values are for ordering F1-1 (P1) alone. It stands for 100% of this polymorph's weight at 300 K, which includes any orderings that have no DFT of their own.

#### Set-up

The cell has 19 atoms, and these vectors in Å, which fix the axes x, y and z and all fractional coordinates: a₁ = (4.9824, 0.0019, 0.0021); a₂ = (0.8866, 4.8957, -0.0009); a₃ = (0.0251, 1.7485, 8.9390). The ground state is that of r²SCAN+rVV10 in VASP, at 600 eV on a 5×5×3 mesh, with 138 valence electrons.

```
       N       E                     dE             d eps       ncg     rms          rms(c)
DAV:   1    -0.303864218271E+03   -0.30386E+03   -0.53891E+00  9408   0.329E+01    0.701E+01
DAV:   2    -0.303772404967E+03    0.91813E-01   -0.46509E-01 11392   0.235E+01    0.454E+01
DAV:   3    -0.303806741601E+03   -0.34337E-01   -0.22745E-01 11326   0.516E+00    0.142E+00
DAV:   4    -0.303770477517E+03    0.36264E-01   -0.70925E-02 11752   0.428E+00    0.850E-01
DAV:   5    -0.303771041248E+03   -0.56373E-03   -0.13592E-02  9694   0.870E-01    0.684E-01
DAV:   6    -0.303771146830E+03   -0.10558E-03   -0.11955E-03 12360   0.321E-01    0.174E-01
DAV:   7    -0.303771153234E+03   -0.64043E-05   -0.14822E-04 10925   0.144E-01    0.124E-01
DAV:   8    -0.303771158110E+03   -0.48759E-05   -0.13310E-05  6184   0.721E-02
   1 F= -.30377116E+03 E0= -.30377116E+03  d E =-.622818E-18
```

Its density was then held while many empty bands were found on other meshes. ε₂ is the sum of the squared dipoles of all the vertical transitions at each energy, integrated by tetrahedra, and ε₁ follows from it by the Kramers–Kronig relation. This treats electrons and holes as independent, so it has no excitons, no local fields and no transitions that need a phonon. These are the optical run's main settings.

```
ENCUT = 600
NBANDS = 146
ISMEAR = -5
SIGMA = 0.03
METAGGA = R2SCAN
LUSE_VDW = True
BPARAM = 11.95
CPARAM = 0.0093
ICHARG = 11
LOPTICS = True
OMEGAMAX = 120
NEDOS = 12001
CSHIFT = 1e-06
```

#### Convergence

On the 4×4×2 mesh VASP's real part begins with the static tensor:

```
  frequency dependent      REAL DIELECTRIC FUNCTION (independent particle, no local field effects) density-density
     E(ev)        X           Y           Z          XY          YZ          ZX
    0.000000    4.754537    4.588578    4.552338   -0.169457    0.083413   -0.077637
```

On the 6×6×3 mesh VASP's real part begins with the static tensor:

```
  frequency dependent      REAL DIELECTRIC FUNCTION (independent particle, no local field effects) density-density
     E(ev)        X           Y           Z          XY          YZ          ZX
    0.000000    4.764359    4.597892    4.561346   -0.169723    0.082302   -0.077842
```

| Mesh | Distinct points | Bands | Complete to (eV) | Least direct gap (eV) | ε₁(0) along x | Along y | Along z | Mean |
| --- | --- | --- | --- | --- | --- | --- | --- | --- |
| 4×4×2 | 20 | 148 | 27.83 | 3.877 | 4.755 | 4.589 | 4.552 | 4.632 |
| 6×6×3 | 56 | 152 | 28.7 | 3.877 | 4.764 | 4.598 | 4.561 | 4.641 |

A run is complete up to its top band's lowest level, measured from the valence top. VASP rounds the number of bands up to suit its processors, so two meshes can have unlike numbers. The finer mesh is the one used from here on. As a check, the static limit was also summed directly from the dipoles at the mesh's points, as ε = 1 + (8π e²/V) Σ w r²/ΔE, where r² is the squared dipole as a mean over x, y and z, with e² = 14.400 eV Å, V = 218.04 Å³ and w each point's weight with its spins. That gives 4.641, against 4.641 from VASP. Up to 25 eV, where both runs are complete, this sum is 4.515 on the coarser mesh and 4.515 on the finer. The table shows how this sum and the oscillator strengths build up with the transitions' energy.

| Up to (eV) | ε₁(0) so far | Electrons' worth of strength |
| --- | --- | --- |
| 4 | 1.006 | 0.02 |
| 5 | 1.508 | 1.74 |
| 6 | 2.328 | 5.62 |
| 7 | 2.669 | 7.85 |
| 8 | 2.850 | 9.45 |
| 9 | 3.102 | 12.36 |
| 10 | 3.360 | 16.04 |
| 11 | 3.583 | 19.90 |
| 12 | 3.745 | 23.29 |
| 14 | 3.968 | 29.16 |
| 16 | 4.110 | 34.20 |
| 18 | 4.236 | 39.98 |
| 20 | 4.349 | 46.40 |
| 22 | 4.433 | 52.22 |
| 24 | 4.495 | 57.40 |
| 26 | 4.532 | 61.01 |
| 28 | 4.561 | 64.32 |
| 30 | 4.581 | 67.06 |
| all | 4.641 | 84.15 |

A complete set of bands would give about the cell's 138 electrons, so 54 are missing, all in transitions above 28.7 eV. One electron's strength at the energy ΔE adds (4π e² ħ²/mV)/ΔE² = 6.32 eV²/ΔE² to the static permittivity. So the permittivity here is too low, by at most 54 × 6.32/28.7² = 0.41, and by less as far as those transitions lie higher.

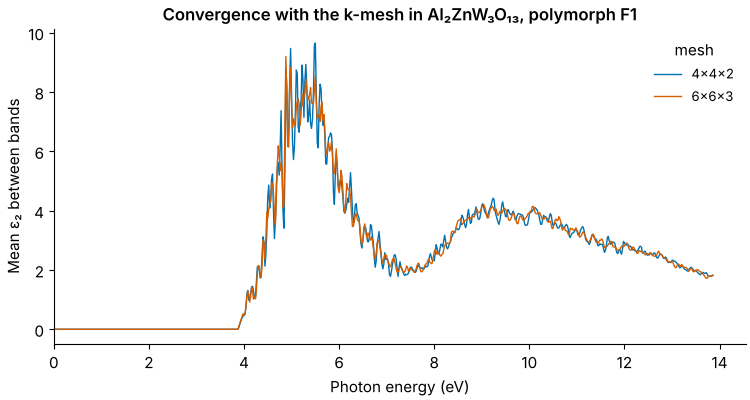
The mean ε₂ of transitions between bands on each k-mesh, as calculated, with no shift and no further smoothing.

#### The gap

The band edges were sought on the finer mesh and in a further run at the held density, at Γ and at the band edges' own points. These are VASP's levels in eV round the gap, where the edges and the least direct gap lie.

```
 k-point     2 :       0.0000    0.0000    0.0000
  band No.  band energies     occupation
     68       3.3152      2.00000
     69       3.4683      2.00000
     70       7.4361      0.00000
     71       7.5150      0.00000
 k-point     3 :      -0.4000    0.2000    0.3333
  band No.  band energies     occupation
     68       3.2855      2.00000
     69       3.3806      2.00000
     70       7.2846      0.00000
     71       7.4689      0.00000
 k-point     1 :       0.5000    0.0000    0.0000
  band No.  band energies     occupation
     68       3.2382      2.00000
     69       3.4128      2.00000
     70       7.2903      0.00000
     71       7.4651      0.00000
```

So r²SCAN+rVV10 has the valence top at Γ and the conduction bottom at (-0.4, 0.2, 0.333), and its gap is 7.2846 − 3.4683 = 3.816 eV. The least direct gap is 3.877 eV, at (0.5, 0, 0).

A semilocal functional tends to make gaps too narrow, so the levels were calculated again in the hybrid HSE06. A gap needs fewer k-points than a spectrum does. It was run at 500 eV on a 3×3×2 mesh, with the band edges' own points added at no weight where the mesh lacks them. r²SCAN was run first with the same settings and no rVV10, to give the starting orbitals and a gap to compare with.

```
 k-point     1 :       0.0000    0.0000    0.0000
  band No.  band energies     occupation
     68       3.3289      2.00000
     69       3.4807      2.00000
     70       7.4523      0.00000
     71       7.5303      0.00000
 k-point    11 :      -0.4000    0.2000    0.3333
  band No.  band energies     occupation
     68       3.2982      2.00000
     69       3.3928      2.00000
     70       7.3019      0.00000
     71       7.4846      0.00000
```

Its gap is 7.3019 − 3.4807 = 3.821 eV, and its least direct gap among these few points 3.909 eV. The hybrid then took these settings and cycles.

```
ENCUT = 500
NBANDS = 84
GGA = PE
LHFCALC = True
HFSCREEN = 0.20787
PRECFOCK = Fast
```

```
       N       E                     dE             d eps       ncg     rms          rms(c)
DAV:   1    -0.194814268027E+03   -0.19481E+03   -0.30050E+00  3248   0.426E+01    0.109E+02
DAV:   2    -0.194820800390E+03   -0.65324E-02   -0.39915E-01  3352   0.731E+00    0.101E+02
DAV:   3    -0.194800562349E+03    0.20238E-01   -0.43993E-02  3432   0.371E+00    0.831E+01
DAV:   4    -0.194796534559E+03    0.40278E-02   -0.15945E-02  3328   0.119E+00    0.634E+01
DAV:   5    -0.194794355602E+03    0.21790E-02   -0.40357E-03  2832   0.477E-01    0.474E+01
DAV:   6    -0.194793658869E+03    0.69673E-03   -0.11508E-03  1288   0.308E-01    0.355E+01
DAV:   7    -0.194793473581E+03    0.18529E-03   -0.12455E-03  1680   0.267E-01
   1 F= -.19479347E+03 E0= -.19479347E+03  d E =-.789815E-20
```

These are its levels at every point that was run.

```
 k-point     1 :       0.0000    0.0000    0.0000
  band No.  band energies     occupation
     68       2.5622      2.00000
     69       2.6934      2.00000
     70       7.8128      0.00000
     71       7.8838      0.00000
 k-point     2 :       0.3333    0.0000    0.0000
  band No.  band energies     occupation
     68       2.4647      2.00000
     69       2.6397      2.00000
     70       7.6983      0.00000
     71       7.8957      0.00000
 k-point     3 :       0.0000    0.3333    0.0000
  band No.  band energies     occupation
     68       2.4416      2.00000
     69       2.5185      2.00000
     70       7.7427      0.00000
     71       7.8368      0.00000
 k-point     4 :       0.3333    0.3333    0.0000
  band No.  band energies     occupation
     68       2.4737      2.00000
     69       2.5132      2.00000
     70       7.7486      0.00000
     71       7.8589      0.00000
 k-point     5 :      -0.3333    0.3333    0.0000
  band No.  band energies     occupation
     68       2.5249      2.00000
     69       2.5807      2.00000
     70       7.6775      0.00000
     71       7.8970      0.00000
 k-point     6 :       0.0000    0.0000    0.5000
  band No.  band energies     occupation
     68       2.4758      2.00000
     69       2.6558      2.00000
     70       7.7810      0.00000
     71       7.8818      0.00000
 k-point     7 :       0.3333    0.0000    0.5000
  band No.  band energies     occupation
     68       2.5160      2.00000
     69       2.6423      2.00000
     70       7.6924      0.00000
     71       7.8246      0.00000
 k-point     8 :       0.0000    0.3333    0.5000
  band No.  band energies     occupation
     68       2.4535      2.00000
     69       2.5609      2.00000
     70       7.7554      0.00000
     71       7.8947      0.00000
 k-point     9 :       0.3333    0.3333    0.5000
  band No.  band energies     occupation
     68       2.4862      2.00000
     69       2.5601      2.00000
     70       7.7659      0.00000
     71       7.8101      0.00000
 k-point    10 :      -0.3333    0.3333    0.5000
  band No.  band energies     occupation
     68       2.5039      2.00000
     69       2.5957      2.00000
     70       7.6845      0.00000
     71       7.8548      0.00000
 k-point    11 :      -0.4000    0.2000    0.3333
  band No.  band energies     occupation
     68       2.5264      2.00000
     69       2.6260      2.00000
     70       7.6411      0.00000
     71       7.8443      0.00000
```

The valence top lies at Γ and the conduction bottom at (-0.4, 0.2, 0.333), so the gap is 7.6411 − 2.6934 = 4.948 eV. Among these points the least direct gap is 5.015 eV, at (-0.4, 0.2, 0.333). At the same settings the hybrid thus changes the gap by +1.127 eV. Those settings, with no rVV10, a lower cutoff and fewer points, take the gap from r²SCAN+rVV10's 3.816 to 3.821 eV, which no error bar here covers. Against the gap of the spectrum's own bands, HSE06's lies 4.9477 − 3.8163 = 1.1314 eV higher. Moving all their empty levels up by that puts their least direct gap at 3.877 + 1.131 = 5.01 eV.

For an error bar both were run again on a 2×2×1 mesh. First r²SCAN, then HSE06:

```
 k-point     1 :       0.0000    0.0000    0.0000
  band No.  band energies     occupation
     68       3.3346      2.00000
     69       3.4835      2.00000
     70       7.4522      0.00000
     71       7.5346      0.00000
 k-point     5 :      -0.4000    0.2000    0.3333
  band No.  band energies     occupation
     68       3.3008      2.00000
     69       3.3955      2.00000
     70       7.3033      0.00000
     71       7.4864      0.00000
```

```
 k-point     1 :       0.0000    0.0000    0.0000
  band No.  band energies     occupation
     68       2.5589      2.00000
     69       2.6885      2.00000
     70       7.8220      0.00000
     71       7.8954      0.00000
 k-point     5 :      -0.4000    0.2000    0.3333
  band No.  band energies     occupation
     68       2.5316      2.00000
     69       2.6321      2.00000
     70       7.6438      0.00000
     71       7.8460      0.00000
```

Here the gaps are 7.3033 − 3.4835 = 3.820 eV and 7.6438 − 2.6885 = 4.955 eV, so the hybrid's change is +1.136 eV. HSE06's gaps on the two meshes differ by |4.9477 − 4.9553| = 0.0076 eV.

Heavy atoms' orbitals make up part of the band edges, so r²SCAN was also run with spinors and spin–orbit coupling, self-consistently on a 3×3×2 mesh with the band edges' own points added. Without the coupling it gave edges that are already printed above. These are the edges with it, where each level holds one electron.

```
 k-point     1 :       0.0000    0.0000    0.0000
  band No.  band energies     occupation
    135       3.3266      1.00000
    136       3.3266      1.00000
    137       3.4776      1.00000
    138       3.4776      1.00000
    139       7.3486      0.00000
    140       7.3486      0.00000
    141       7.4564      0.00000
    142       7.4564      0.00000
 k-point    19 :      -0.4000    0.2000    0.3333
  band No.  band energies     occupation
    135       3.2881      1.00000
    136       3.3023      1.00000
    137       3.3872      1.00000
    138       3.3913      1.00000
    139       7.1786      0.00000
    140       7.2696      0.00000
    141       7.3756      0.00000
    142       7.4742      0.00000
```

The gap goes from 7.3019 − 3.4807 = 3.821 eV to 7.1786 − 3.4776 = 3.701 eV, a change of -0.120 eV. Added to HSE06's gap, that gives 4.83 eV. The spectrum below leaves the coupling out.

#### Which transitions are allowed

A transition's oscillator strength along an axis is f = ΔE |r|² / (ħ²/2m), with r the dipole between its two states, read from VASP's file WAVEDER. It is added up over degenerate levels, for one spin. ħ²/2m is 3.810 eV Å². Here and below, physical constants are CODATA's. V1 is the highest filled band and C1 the lowest empty one. Here a transition counts as allowed if f reaches 0.05 along some axis, as forbidden if it stays under 0.001, and as weak in between. These are the lowest at the points of the further run, among those from at most the 11 highest filled bands to at most the 7 lowest empty ones, with r²SCAN+rVV10's own energies.

At (0.5, 0, 0):

| ΔE (eV) | From | To | r² along x, y, z (Å²) | f along x | f along y | f along z | Kind |
| --- | --- | --- | --- | --- | --- | --- | --- |
| 3.878 | V1 (O p 94%) | C1 (W d 72% and O p 21%) | 0.0007, 0.0135, 0.0249 | 0.0008 | 0.0138 | 0.0253 | weak |
| 4.052 | V1 (O p 94%) | C2 (W d 72% and O p 23%) | 0.0289, 0.0337, 0.0129 | 0.0307 | 0.0359 | 0.0137 | weak |
| 4.052 | V2 (O p 87%) | C1 (W d 72% and O p 21%) | 0.0028, 0.0062, 0.0015 | 0.0030 | 0.0065 | 0.0016 | weak |
| 4.167 | V3 (O p 94%) | C1 (W d 72% and O p 21%) | 0.0085, 0.1921, 0.0096 | 0.0093 | 0.2101 | 0.0105 | allowed |
| 4.227 | V2 (O p 87%) | C2 (W d 72% and O p 23%) | 0.0146, 0.0023, 0.0027 | 0.0162 | 0.0026 | 0.0030 | weak |
| 4.295 | V4 (O p 92%) | C1 (W d 72% and O p 21%) | 0.0397, 0.0178, 0.0006 | 0.0448 | 0.0201 | 0.0007 | weak |
| 4.338 | V5 (O p 93%) | C1 (W d 72% and O p 21%) | 0.0009, 0.0072, 0.0045 | 0.0010 | 0.0082 | 0.0052 | weak |
| 4.342 | V3 (O p 94%) | C2 (W d 72% and O p 23%) | 0.0127, 0.0058, 0.0111 | 0.0145 | 0.0066 | 0.0126 | weak |
| 4.363 | V1 (O p 94%) | C3 (W d 69% and O p 25%) | 0.0279, 0.0300, 0.0018 | 0.0320 | 0.0344 | 0.0020 | weak |
| 4.460 | V6 (O p 91%) | C1 (W d 72% and O p 21%) | 0.0004, 0.0529, 0.0260 | 0.0004 | 0.0620 | 0.0304 | allowed |
| 4.470 | V4 (O p 92%) | C2 (W d 72% and O p 23%) | 0.0123, 0.0005, 0.0019 | 0.0144 | 0.0006 | 0.0022 | weak |
| 4.478 | V1 (O p 94%) | C4 (W d 69% and O p 27%) | 0.0098, 0.0731, 0.0002 | 0.0115 | 0.0859 | 0.0003 | allowed |

At Γ:

| ΔE (eV) | From | To | r² along x, y, z (Å²) | f along x | f along y | f along z | Kind |
| --- | --- | --- | --- | --- | --- | --- | --- |
| 3.968 | V1 (O p 91%) | C1 (W d 71% and O p 22%) | 0.0000, 0.0428, 0.0003 | 0.0000 | 0.0446 | 0.0003 | weak |
| 4.047 | V1 (O p 91%) | C2 (W d 69% and O p 25%) | 0.0059, 0.0167, 0.0172 | 0.0063 | 0.0177 | 0.0183 | weak |
| 4.121 | V2 (O p 94%) | C1 (W d 71% and O p 22%) | 0.0157, 0.0291, 0.0378 | 0.0169 | 0.0314 | 0.0409 | weak |
| 4.200 | V2 (O p 94%) | C2 (W d 69% and O p 25%) | 0.0244, 0.0029, 0.0046 | 0.0269 | 0.0032 | 0.0050 | weak |
| 4.231 | V1 (O p 91%) | C3 (W d 70% and O p 25%) | 0.0000, 0.0024, 0.0053 | 0.0000 | 0.0026 | 0.0059 | weak |
| 4.377 | V3 (O p 94%) | C1 (W d 71% and O p 22%) | 0.0148, 0.0135, 0.0043 | 0.0170 | 0.0155 | 0.0050 | weak |
| 4.384 | V2 (O p 94%) | C3 (W d 70% and O p 25%) | 0.0327, 0.0061, 0.0000 | 0.0377 | 0.0070 | 0.0001 | weak |
| 4.456 | V3 (O p 94%) | C2 (W d 69% and O p 25%) | 0.0045, 0.1429, 0.0013 | 0.0052 | 0.1672 | 0.0015 | allowed |
| 4.484 | V4 (O p 88%) | C1 (W d 71% and O p 22%) | 0.0124, 0.0682, 0.0155 | 0.0146 | 0.0803 | 0.0182 | allowed |
| 4.515 | V1 (O p 91%) | C4 (W d 70% and O p 26%) | 0.0039, 0.0040, 0.0215 | 0.0046 | 0.0048 | 0.0254 | weak |
| 4.563 | V4 (O p 88%) | C2 (W d 69% and O p 25%) | 0.0042, 0.0161, 0.0018 | 0.0050 | 0.0193 | 0.0022 | weak |
| 4.572 | V5 (O p 90%) | C1 (W d 71% and O p 22%) | 0.0255, 0.0194, 0.0365 | 0.0306 | 0.0232 | 0.0438 | weak |

At (-0.4, 0.2, 0.333):

| ΔE (eV) | From | To | r² along x, y, z (Å²) | f along x | f along y | f along z | Kind |
| --- | --- | --- | --- | --- | --- | --- | --- |
| 3.904 | V1 (O p 93%) | C1 (W d 72% and O p 19%) | 0.0349, 0.0143, 0.0029 | 0.0357 | 0.0147 | 0.0030 | weak |
| 3.999 | V2 (O p 91%) | C1 (W d 72% and O p 19%) | 0.0252, 0.0107, 0.0011 | 0.0264 | 0.0112 | 0.0012 | weak |
| 4.088 | V1 (O p 93%) | C2 (W d 72% and O p 23%) | 0.0104, 0.0108, 0.0081 | 0.0112 | 0.0116 | 0.0087 | weak |
| 4.122 | V3 (O p 91%) | C1 (W d 72% and O p 19%) | 0.0197, 0.0002, 0.0103 | 0.0214 | 0.0002 | 0.0111 | weak |
| 4.183 | V2 (O p 91%) | C2 (W d 72% and O p 23%) | 0.0128, 0.0141, 0.0141 | 0.0140 | 0.0154 | 0.0154 | weak |
| 4.256 | V4 (O p 94%) | C1 (W d 72% and O p 19%) | 0.0009, 0.0303, 0.0584 | 0.0010 | 0.0338 | 0.0653 | allowed |
| 4.306 | V3 (O p 91%) | C2 (W d 72% and O p 23%) | 0.0043, 0.0315, 0.0072 | 0.0049 | 0.0356 | 0.0082 | weak |
| 4.355 | V1 (O p 93%) | C3 (W d 68% and O p 26%) | 0.0107, 0.0035, 0.0262 | 0.0123 | 0.0040 | 0.0300 | weak |
| 4.422 | V5 (O p 88%) | C1 (W d 72% and O p 19%) | 0.0044, 0.0095, 0.0085 | 0.0051 | 0.0110 | 0.0098 | weak |
| 4.441 | V4 (O p 94%) | C2 (W d 72% and O p 23%) | 0.0196, 0.0644, 0.0171 | 0.0229 | 0.0750 | 0.0199 | allowed |
| 4.450 | V2 (O p 91%) | C3 (W d 68% and O p 26%) | 0.0291, 0.0263, 0.0103 | 0.0340 | 0.0307 | 0.0120 | weak |
| 4.465 | V1 (O p 93%) | C4 (W d 68% and O p 27%) | 0.0118, 0.0731, 0.0298 | 0.0138 | 0.0857 | 0.0349 | allowed |

The lowest transition, at (0.5, 0, 0), goes from O p 94% to W d 72% and O p 21%. It is weak, with f = 0.025 along z. The lowest allowed one at the points listed lies 0.289 eV higher, at (0.5, 0, 0).

#### The spectrum

These are rows of VASP's imaginary part, every 0.1 eV and then every 0.5, on the 6×6×3 mesh, from just under the gap, before any shift.

```
  frequency dependent IMAGINARY DIELECTRIC FUNCTION (independent particle, no local field effects) density-density
     E(ev)      X         Y         Z        XY        YZ        ZX
    3.600000    0.000000    0.000000    0.000000    0.000000    0.000000    0.000000
    3.700000    0.000000    0.000000    0.000000    0.000000    0.000000    0.000000
    3.800000    0.000000    0.000000    0.000000    0.000000    0.000000    0.000000
    3.900000    0.160130    0.189212    0.105823    0.065980    0.107952    0.045176
    4.000000    0.578859    0.466496    0.402939   -0.075827    0.100044    0.126225
    4.100000    0.834438    1.747315    0.914477   -0.366533    0.062500    0.010143
    4.200000    0.655589    1.452488    0.811003   -0.156901    0.306366    0.240654
    4.300000    2.205133    2.924433    1.495155   -1.145719    0.392628    0.192284
    4.400000    2.765797    4.650946    2.010188   -1.389644    0.582385    0.188066
    4.500000    3.045184    4.983756    3.051133   -0.982711    0.475690    0.830389
    4.600000    5.645593    5.755780    3.664366   -1.293880    0.426798    1.631382
    4.700000    5.889573    6.469244    4.298328   -0.890837    0.674704    1.097225
    4.800000    5.615084    5.757631    5.253423   -0.963204    0.664240    0.423025
    4.900000    7.699281    8.086291    7.582141   -1.604375    1.893456   -0.821387
    5.000000    6.825037    8.664101    7.087060   -1.571103    0.505143    0.495044
    5.100000    8.001860    5.958394    8.770311   -0.447751    0.809890   -0.040785
    5.200000    8.221754    6.336376    7.094539    0.886248    0.277595   -0.793294
    5.300000    9.696335    8.290049    7.697323    0.082654    0.191364   -1.545410
    5.400000    9.308717    6.930658    8.130396    0.783234    0.404999   -0.791757
    5.500000   10.314010    7.067400    8.661789    0.341878    0.654599   -1.577928
    5.600000    8.542369    5.655082    6.551978   -0.243313    0.160152   -0.684497
    5.700000    7.848909    5.851217    6.530892    0.352584    0.185435   -0.683376
    5.800000    6.762830    5.188357    5.943853   -0.438424    0.212600   -1.177195
    5.900000    5.538800    4.563435    5.634776   -0.364435   -0.267329   -0.725587
    6.000000    4.732518    3.915695    5.056116   -0.746204   -0.400946    0.048158
    6.100000    4.079567    3.450347    4.793257   -0.317367   -0.167425   -0.368347
    6.200000    4.751307    4.823338    4.577084   -0.894658   -0.156897   -0.467917
    6.300000    3.682872    3.148424    3.560253   -0.770013   -0.269996    0.082209
    6.400000    3.728383    3.489625    3.696191   -0.556212   -0.354183    0.237269
    6.500000    3.265569    2.850281    2.845297   -0.291733   -0.019705   -0.000317
    6.600000    3.488386    2.894129    3.480381   -0.402700   -0.262387    0.075206
    6.700000    3.044151    2.742488    3.147052   -0.434260   -0.246957   -0.035944
    6.800000    2.853226    3.199714    2.874896   -0.013604    0.050961   -0.112912
    6.900000    2.302862    2.261022    2.396971   -0.010670   -0.348849   -0.001625
    7.000000    2.295029    2.577000    2.634227   -0.199466   -0.246036   -0.225279
    7.100000    2.024877    2.087930    2.424566   -0.141093   -0.360723   -0.296343
    7.200000    1.793991    2.134990    2.224443   -0.278309   -0.115419   -0.186900
    7.300000    2.017880    2.195785    2.163429   -0.404254   -0.100018   -0.223639
    7.400000    2.009247    1.974995    2.073190   -0.301977   -0.124209   -0.137210
    7.500000    2.260525    1.856577    2.019330   -0.234837    0.028163   -0.300592
    7.600000    1.933399    1.870573    2.021929   -0.110057   -0.007104   -0.199194
    7.700000    2.009753    1.968829    2.086820    0.052816    0.050389   -0.121607
    7.800000    2.073086    2.160652    2.209611    0.241619   -0.033786   -0.189535
    7.900000    2.324999    2.232907    2.206726    0.283551   -0.041841   -0.266258
    8.000000    2.568909    2.598156    2.662939    0.495027   -0.390543   -0.328798
    8.100000    2.677950    2.242780    2.842240    0.359737   -0.382276   -0.507797
    8.200000    2.830909    2.362508    2.825198   -0.011524   -0.312754   -0.325187
    8.300000    3.150438    2.302675    3.237063   -0.131839   -0.281816   -0.506222
    8.400000    3.631529    2.585331    3.786699   -0.128983   -0.226110   -0.393661
    8.500000    3.894114    2.878525    4.297152   -0.481412   -0.326966   -0.311746
    8.600000    3.810813    2.848806    4.063706   -0.288257   -0.368717   -0.394386
    8.700000    4.013046    3.016234    4.048090   -0.166124   -0.452079   -0.346198
    8.800000    4.194437    3.115289    4.045065    0.065191   -0.423781   -0.368618
    8.900000    4.488606    3.330566    4.172211   -0.010472   -0.507818   -0.088112
    9.000000    4.440054    3.715100    4.211277    0.076968   -0.659485   -0.008404
    9.100000    4.251973    3.346253    4.069858    0.148040   -0.614008   -0.180159
    9.200000    4.525019    3.547177    4.263721    0.342860   -0.566221   -0.254133
    9.300000    4.324787    3.666737    4.221139   -0.051241   -0.356029   -0.033084
    9.400000    4.231511    3.522463    3.996925    0.152681   -0.202650   -0.094931
    9.500000    4.466474    3.746595    3.937142    0.156659   -0.147885   -0.142758
    9.600000    4.013256    3.565143    3.487038   -0.032155    0.074672   -0.156126
    9.700000    3.863774    3.900279    3.431044   -0.000215    0.192146   -0.114305
    9.800000    3.774351    4.003622    3.653765    0.195378    0.304078    0.001694
    9.900000    3.687615    3.882152    3.534612   -0.007997    0.226938   -0.101321
   10.000000    3.793262    4.116183    3.681302   -0.183318    0.162273   -0.006062
   10.100000    3.811619    4.577478    3.859655   -0.442819    0.385601    0.253499
   10.200000    3.707783    4.190900    3.824857   -0.344981    0.229670    0.251308
   10.300000    3.449923    4.139525    3.624733   -0.437702    0.324825    0.225711
   10.400000    3.270097    4.036496    3.467107   -0.255381    0.349111    0.267682
   10.500000    3.106315    3.788145    3.276878   -0.201429    0.259297    0.286555
   10.600000    3.159802    4.183929    3.630657   -0.144409    0.274855    0.448233
   10.700000    3.001475    3.750686    3.235702   -0.202354    0.091610    0.273069
   10.800000    3.048557    3.550895    3.300769   -0.108663    0.266994    0.143443
   10.900000    3.250010    3.582667    3.432909   -0.062556    0.254682    0.131289
   11.000000    3.225006    3.158301    3.608628    0.198485    0.163686    0.129189
   11.100000    3.306412    3.252502    2.971216    0.144921    0.150907    0.257318
   11.200000    3.248154    3.116802    2.802452    0.083836    0.170367    0.240395
   11.300000    3.402235    3.081082    2.750380    0.235712    0.243061    0.055651
   11.400000    3.170948    2.883811    2.720894    0.247208    0.185890    0.152045
   11.500000    3.156570    3.007609    2.809983    0.336703    0.095931   -0.059667
   11.600000    2.833426    2.804831    2.606978    0.220138   -0.010340   -0.059766
   11.700000    2.930839    3.004193    2.943853    0.195434    0.024516    0.033471
   11.800000    2.846736    2.785440    2.698430    0.235699    0.108874    0.111627
   11.900000    2.927769    2.544964    2.552423    0.025154    0.178279    0.185233
   12.000000    2.955313    2.690951    2.760146   -0.047547    0.249829    0.122012
   12.100000    2.852295    2.622151    2.652835   -0.012681    0.205298    0.063852
   12.200000    2.795823    2.736736    2.698539   -0.156776    0.248527   -0.004442
   12.300000    2.629727    2.656479    2.604400   -0.110573    0.198006   -0.011747
   12.400000    2.518449    2.600473    2.611755   -0.073766    0.087792    0.059557
   12.500000    2.411889    2.590261    2.678363   -0.066313    0.097344   -0.026973
   12.600000    2.482947    2.415397    2.542713   -0.064160    0.150347   -0.077406
   12.700000    2.574116    2.552813    2.663632   -0.094943    0.102207   -0.034310
   12.800000    2.362790    2.450815    2.539046   -0.113668    0.002713   -0.076334
   12.900000    2.210382    2.453385    2.228210   -0.127771    0.041184   -0.153289
   13.000000    2.143070    2.520690    2.199358   -0.085852    0.095395   -0.105914
   13.100000    1.979680    2.218978    2.132325   -0.061475    0.164285   -0.073245
   13.200000    2.019933    2.315129    2.269230   -0.108081    0.183506   -0.107764
   13.300000    1.891705    2.206449    2.156355   -0.038572    0.101195   -0.073282
   13.400000    1.873053    2.219271    2.032588   -0.014484    0.138700   -0.032036
   13.500000    1.851511    2.134978    1.986228    0.079370    0.139708   -0.066308
   13.600000    1.910491    2.000551    1.897927    0.028408    0.037835   -0.062192
   13.700000    1.658957    1.734910    1.864874    0.046388   -0.018054    0.002119
   13.800000    1.692050    1.837098    1.857538    0.024757   -0.051548    0.063599
   14.000000    1.597213    1.741320    1.758725    0.091718    0.038837    0.079199
   14.500000    1.716410    1.752442    1.597118    0.000192   -0.099310    0.068369
   15.000000    1.736839    1.809357    1.645237   -0.000410   -0.052409    0.046477
   15.500000    1.753829    1.669912    1.439709   -0.094739    0.048904    0.057598
   16.000000    1.585129    1.701468    1.469837   -0.102551   -0.011104   -0.022131
   16.500000    1.660072    1.623445    1.601874   -0.015437    0.006823    0.019274
   17.000000    1.716640    1.629598    1.723894   -0.001508   -0.105230    0.016426
   17.500000    1.716289    1.764160    1.788286   -0.014859    0.036357   -0.011810
   18.000000    1.630165    1.687322    1.834012   -0.051292   -0.022015   -0.041615
   18.500000    1.639902    1.738077    1.846428   -0.033894   -0.064695    0.084792
   19.000000    1.699510    1.722454    1.693711    0.051374   -0.030393    0.042654
   19.500000    1.574218    1.611165    1.728131    0.015828    0.025813   -0.020617
   20.000000    1.479520    1.582726    1.521239    0.057547   -0.036768    0.006689
   20.500000    1.396111    1.318403    1.388187    0.040419    0.016902   -0.013612
   21.000000    1.369510    1.305996    1.375060    0.077590    0.007863    0.043502
   21.500000    1.351574    1.469739    1.378463    0.116381   -0.013450    0.037449
   22.000000    1.331594    1.450211    1.428057   -0.010792   -0.071260    0.097374
   22.500000    1.390376    1.419159    1.271487   -0.082783   -0.002036   -0.013282
   23.000000    1.098080    1.042835    1.016974    0.035438    0.004090   -0.042519
   23.500000    0.928283    0.928895    0.928168    0.042483    0.020247   -0.031633
```

Every transition under 30 eV was moved up by the 1.131 eV that brings the gap to HSE06's, with its dipole kept, and ε₁ was found again. That takes the mean static permittivity from 4.64 to 4.18, with principal values from 4.05 to 4.40.

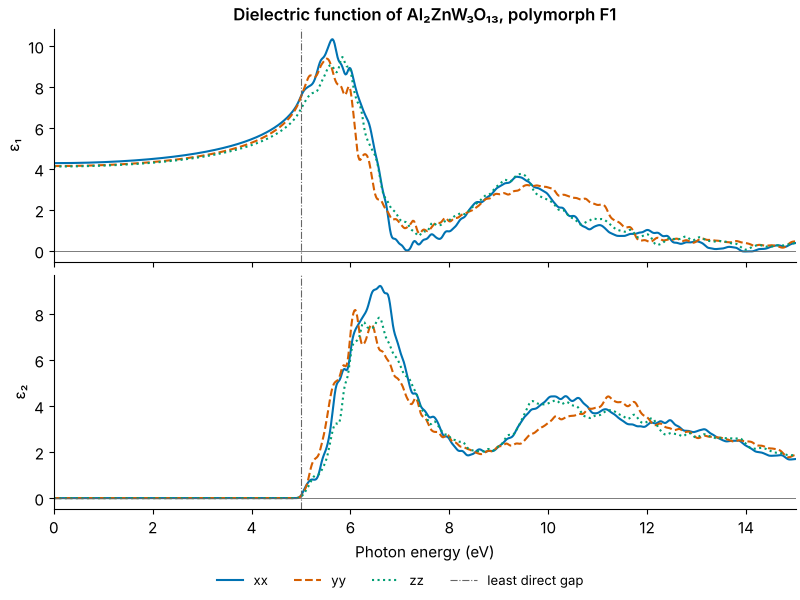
The real (top) and imaginary (bottom) diagonal parts of the dielectric tensor from independent transitions in r²SCAN+rVV10, moved up by 1.13 eV to HSE06's gap, smoothed by 0.05 eV.

The table gives the tensor that results, in the axes above, each value as a mean over 0.02 eV. The complex index is n + ik = √ε, the absorption coefficient is α = 4πk/λ, and the reflectance face on is |(√ε − 1)/(√ε + 1)|². In the table n, k and α are those of the mean of the tensor's diagonal, and R is the mean over its three principal polarisations.

| Energy (eV) | ε₁ xx | ε₁ yy | ε₁ zz | ε₁ xy | ε₁ xz | ε₁ yz | ε₂ xx | ε₂ yy | ε₂ zz | ε₂ xy | ε₂ xz | ε₂ yz | n | k | α (1/µm) | R (%) |
| --- | --- | --- | --- | --- | --- | --- | --- | --- | --- | --- | --- | --- | --- | --- | --- | --- |
| 0.0 | 4.28 | 4.14 | 4.12 | -0.14 | -0.07 | 0.06 | 0.00 | 0.00 | 0.00 | 0.00 | 0.00 | 0.00 | 2.044 | 0.000 | 0.00 | 11.8 |
| 0.5 | 4.29 | 4.15 | 4.13 | -0.14 | -0.07 | 0.07 | 0.00 | 0.00 | 0.00 | 0.00 | 0.00 | 0.00 | 2.047 | 0.000 | 0.00 | 11.8 |
| 1.0 | 4.33 | 4.19 | 4.16 | -0.14 | -0.07 | 0.07 | 0.00 | 0.00 | 0.00 | 0.00 | 0.00 | 0.00 | 2.055 | 0.000 | 0.00 | 11.9 |
| 1.5 | 4.39 | 4.25 | 4.22 | -0.15 | -0.07 | 0.07 | 0.00 | 0.00 | 0.00 | 0.00 | 0.00 | 0.00 | 2.070 | 0.000 | 0.00 | 12.1 |
| 2.0 | 4.49 | 4.34 | 4.30 | -0.16 | -0.07 | 0.08 | 0.00 | 0.00 | 0.00 | 0.00 | 0.00 | 0.00 | 2.091 | 0.000 | 0.00 | 12.5 |
| 2.5 | 4.62 | 4.46 | 4.42 | -0.17 | -0.07 | 0.08 | 0.00 | 0.00 | 0.00 | 0.00 | 0.00 | 0.00 | 2.122 | 0.000 | 0.00 | 12.9 |
| 3.0 | 4.80 | 4.64 | 4.59 | -0.18 | -0.07 | 0.09 | 0.00 | 0.00 | 0.00 | 0.00 | 0.00 | 0.00 | 2.163 | 0.000 | 0.00 | 13.5 |
| 3.5 | 5.07 | 4.90 | 4.82 | -0.21 | -0.08 | 0.11 | 0.00 | 0.00 | 0.00 | 0.00 | 0.00 | 0.00 | 2.220 | 0.000 | 0.00 | 14.3 |
| 4.0 | 5.45 | 5.28 | 5.16 | -0.24 | -0.08 | 0.14 | 0.00 | 0.00 | 0.00 | 0.00 | 0.00 | 0.00 | 2.301 | 0.000 | 0.00 | 15.5 |
| 4.1 | 5.55 | 5.38 | 5.25 | -0.26 | -0.07 | 0.14 | 0.00 | 0.00 | 0.00 | 0.00 | 0.00 | 0.00 | 2.322 | 0.000 | 0.00 | 15.8 |
| 4.2 | 5.66 | 5.49 | 5.34 | -0.27 | -0.07 | 0.15 | 0.00 | 0.00 | 0.00 | 0.00 | 0.00 | 0.00 | 2.344 | 0.000 | 0.00 | 16.1 |
| 4.3 | 5.78 | 5.61 | 5.45 | -0.28 | -0.07 | 0.16 | 0.00 | 0.00 | 0.00 | 0.00 | 0.00 | 0.00 | 2.369 | 0.000 | 0.00 | 16.5 |
| 4.4 | 5.92 | 5.75 | 5.57 | -0.30 | -0.07 | 0.18 | 0.00 | 0.00 | 0.00 | 0.00 | 0.00 | 0.00 | 2.397 | 0.000 | 0.00 | 16.9 |
| 4.5 | 6.07 | 5.91 | 5.71 | -0.32 | -0.07 | 0.19 | 0.00 | 0.00 | 0.00 | 0.00 | 0.00 | 0.00 | 2.428 | 0.000 | 0.00 | 17.3 |
| 4.6 | 6.25 | 6.10 | 5.86 | -0.34 | -0.06 | 0.21 | 0.00 | 0.00 | 0.00 | 0.00 | 0.00 | 0.00 | 2.463 | 0.000 | 0.00 | 17.8 |
| 4.7 | 6.45 | 6.32 | 6.04 | -0.37 | -0.05 | 0.23 | 0.00 | 0.00 | 0.00 | 0.00 | 0.00 | 0.00 | 2.504 | 0.000 | 0.00 | 18.4 |
| 4.8 | 6.70 | 6.59 | 6.25 | -0.40 | -0.04 | 0.26 | 0.00 | 0.00 | 0.00 | 0.00 | 0.00 | 0.00 | 2.552 | 0.000 | 0.00 | 19.1 |
| 4.9 | 7.02 | 6.94 | 6.52 | -0.44 | -0.02 | 0.30 | 0.00 | 0.00 | 0.00 | 0.00 | 0.00 | 0.00 | 2.613 | 0.000 | 0.00 | 19.9 |
| 5.0 | 7.55 | 7.51 | 6.93 | -0.48 | 0.04 | 0.40 | 0.00 | 0.00 | 0.00 | 0.00 | 0.00 | 0.00 | 2.708 | 0.000 | 0.00 | 21.2 |
| 5.1 | 7.91 | 8.11 | 7.37 | -0.77 | 0.03 | 0.34 | 0.63 | 0.44 | 0.37 | 0.03 | 0.13 | 0.16 | 2.794 | 0.086 | 4.43 | 22.3 |
| 5.2 | 8.07 | 8.78 | 7.73 | -0.79 | 0.05 | 0.45 | 1.00 | 1.70 | 0.81 | -0.40 | -0.01 | -0.06 | 2.870 | 0.204 | 10.75 | 23.5 |
| 5.3 | 8.43 | 8.40 | 7.64 | -0.73 | 0.11 | 0.43 | 0.85 | 1.98 | 1.29 | -0.31 | 0.40 | 0.28 | 2.866 | 0.239 | 12.86 | 23.6 |
| 5.4 | 9.70 | 9.41 | 8.36 | -1.26 | -0.03 | 0.54 | 1.46 | 2.13 | 1.08 | -0.44 | 0.34 | 0.24 | 3.037 | 0.256 | 14.02 | 25.6 |
| 5.5 | 9.70 | 9.77 | 8.74 | -0.79 | 0.18 | 0.43 | 1.70 | 2.69 | 1.37 | -0.90 | -0.01 | 0.52 | 3.082 | 0.311 | 17.35 | 26.4 |
| 5.6 | 10.42 | 9.65 | 9.45 | -0.37 | 0.50 | 0.48 | 3.06 | 4.66 | 2.60 | -1.21 | 0.68 | 0.34 | 3.183 | 0.541 | 30.69 | 28.5 |
| 5.7 | 10.10 | 8.43 | 8.91 | -0.15 | -0.06 | 0.42 | 5.30 | 4.83 | 3.57 | -1.17 | 1.66 | 0.50 | 3.112 | 0.734 | 42.39 | 28.8 |
| 5.8 | 9.51 | 8.67 | 9.77 | -0.28 | -0.92 | 0.61 | 4.45 | 4.78 | 2.49 | -0.69 | 0.92 | 0.60 | 3.116 | 0.627 | 36.88 | 28.3 |
| 5.9 | 8.25 | 7.04 | 8.80 | -0.01 | -1.74 | 0.32 | 5.61 | 5.37 | 5.40 | -0.81 | 1.02 | 0.92 | 2.978 | 0.917 | 54.82 | 28.8 |
| 6.0 | 10.09 | 9.31 | 10.32 | 0.00 | -1.50 | 0.78 | 7.48 | 8.93 | 7.29 | -1.27 | -0.86 | 2.37 | 3.360 | 1.175 | 71.48 | 33.9 |
| 6.1 | 8.14 | 6.48 | 8.23 | 0.60 | -0.33 | -1.20 | 8.20 | 9.71 | 7.44 | -1.64 | -0.21 | 1.64 | 3.082 | 1.371 | 84.77 | 34.0 |
| 6.2 | 7.09 | 4.13 | 7.77 | 0.87 | -1.17 | -0.61 | 7.60 | 6.54 | 6.54 | 0.01 | -0.12 | 0.62 | 2.801 | 1.231 | 77.34 | 30.2 |
| 6.3 | 6.60 | 4.40 | 5.07 | 1.06 | -1.19 | -0.73 | 7.99 | 6.89 | 6.97 | 0.51 | -0.94 | 0.20 | 2.683 | 1.357 | 86.65 | 30.4 |
| 6.4 | 6.48 | 4.29 | 5.11 | -0.05 | -1.62 | -0.42 | 8.71 | 7.77 | 7.18 | 0.41 | -0.76 | 0.15 | 2.719 | 1.451 | 94.09 | 31.8 |
| 6.5 | 4.86 | 2.62 | 4.97 | 0.43 | -0.33 | -0.49 | 9.00 | 7.21 | 7.24 | 0.05 | -1.21 | 0.78 | 2.549 | 1.533 | 101.02 | 31.8 |
| 6.6 | 4.08 | 2.92 | 3.80 | -0.56 | -0.71 | -0.29 | 9.51 | 5.99 | 7.96 | 0.58 | -0.80 | 0.44 | 2.471 | 1.583 | 105.87 | 31.8 |
| 6.7 | 2.81 | 1.92 | 2.63 | -0.43 | 0.04 | -0.58 | 8.62 | 6.15 | 6.90 | -0.40 | -0.85 | 0.17 | 2.245 | 1.608 | 109.20 | 31.4 |
| 6.8 | 0.55 | 1.72 | 2.19 | 0.04 | 0.00 | -0.71 | 8.54 | 6.16 | 6.69 | -0.01 | -0.68 | 0.39 | 2.094 | 1.703 | 117.37 | 32.7 |
| 6.9 | 0.79 | 1.76 | 2.10 | -0.48 | 0.05 | -0.63 | 7.13 | 5.12 | 6.42 | -0.39 | -1.65 | 0.18 | 1.996 | 1.559 | 109.03 | 29.8 |
| 7.0 | -0.13 | 1.05 | 1.36 | -0.52 | 0.72 | -0.87 | 6.15 | 4.86 | 5.81 | -0.27 | -1.02 | 0.00 | 1.792 | 1.565 | 111.04 | 30.4 |
| 7.1 | -0.53 | 0.53 | 1.34 | -0.19 | 0.94 | -0.78 | 5.90 | 4.32 | 5.13 | -0.86 | -0.33 | -0.26 | 1.671 | 1.531 | 110.19 | 30.0 |
| 7.2 | -0.32 | 0.83 | 0.92 | 0.09 | 0.16 | -0.53 | 5.10 | 4.30 | 5.42 | -0.57 | -0.16 | 0.01 | 1.649 | 1.498 | 109.29 | 28.8 |
| 7.3 | 0.75 | 1.72 | 1.01 | -0.04 | 0.29 | -0.47 | 4.85 | 4.86 | 4.80 | -0.98 | -0.46 | -0.14 | 1.751 | 1.382 | 102.22 | 26.0 |
| 7.4 | 0.04 | 0.50 | 0.43 | 0.19 | 0.53 | -0.33 | 3.79 | 3.63 | 3.76 | -0.74 | -0.02 | -0.37 | 1.425 | 1.307 | 98.06 | 25.0 |
| 7.5 | 0.52 | 1.06 | 0.98 | 0.40 | 0.38 | -0.39 | 3.87 | 3.67 | 3.93 | -0.58 | 0.16 | -0.25 | 1.544 | 1.238 | 94.09 | 23.0 |
| 7.6 | 0.66 | 0.92 | 1.02 | 0.39 | 0.02 | -0.11 | 3.18 | 2.81 | 2.79 | -0.25 | 0.00 | -0.18 | 1.401 | 1.046 | 80.55 | 18.4 |
| 7.7 | 0.54 | 1.28 | 1.24 | 0.33 | -0.11 | -0.27 | 3.48 | 2.71 | 3.46 | -0.40 | 0.05 | -0.19 | 1.483 | 1.085 | 84.68 | 19.3 |
| 7.8 | 0.58 | 1.33 | 1.40 | 0.36 | 0.04 | -0.19 | 3.19 | 2.92 | 3.05 | -0.38 | -0.19 | -0.25 | 1.476 | 1.036 | 81.90 | 18.3 |
| 7.9 | 1.04 | 1.89 | 1.50 | 0.47 | -0.03 | -0.14 | 2.44 | 2.42 | 2.47 | -0.12 | -0.18 | -0.03 | 1.472 | 0.830 | 66.48 | 13.9 |
| 8.0 | 0.78 | 1.18 | 1.33 | 0.32 | -0.01 | -0.36 | 2.62 | 2.71 | 2.70 | -0.06 | -0.07 | -0.34 | 1.412 | 0.947 | 76.81 | 16.3 |
| 8.1 | 1.18 | 1.72 | 1.76 | 0.18 | -0.12 | -0.15 | 2.40 | 2.49 | 2.64 | -0.13 | -0.22 | -0.24 | 1.501 | 0.836 | 68.64 | 13.8 |
| 8.2 | 1.53 | 1.57 | 1.83 | 0.18 | -0.10 | -0.11 | 1.94 | 2.16 | 2.28 | -0.10 | -0.18 | -0.31 | 1.472 | 0.722 | 59.98 | 11.2 |
| 8.3 | 1.49 | 1.75 | 1.67 | 0.10 | 0.07 | 0.08 | 2.08 | 2.31 | 2.50 | -0.29 | -0.30 | -0.15 | 1.493 | 0.769 | 64.70 | 12.3 |
| 8.4 | 2.12 | 1.99 | 2.05 | 0.19 | 0.00 | -0.01 | 1.88 | 2.16 | 2.13 | -0.35 | -0.23 | -0.15 | 1.575 | 0.653 | 55.58 | 10.9 |
| 8.5 | 2.33 | 2.06 | 2.23 | 0.37 | 0.02 | -0.06 | 1.84 | 1.93 | 2.01 | -0.30 | -0.08 | -0.10 | 1.602 | 0.602 | 51.83 | 10.4 |
| 8.6 | 2.42 | 2.16 | 2.39 | 0.45 | -0.09 | 0.05 | 2.12 | 1.86 | 1.98 | -0.26 | -0.28 | -0.06 | 1.641 | 0.605 | 52.76 | 10.8 |
| 8.7 | 2.41 | 2.42 | 2.64 | 0.49 | 0.04 | -0.10 | 1.91 | 1.92 | 2.00 | -0.14 | -0.23 | 0.01 | 1.680 | 0.578 | 51.01 | 10.8 |
| 8.8 | 2.66 | 2.48 | 2.72 | 0.60 | 0.05 | -0.12 | 2.16 | 2.22 | 2.28 | -0.07 | -0.22 | 0.02 | 1.740 | 0.638 | 56.90 | 12.3 |
| 8.9 | 2.91 | 2.81 | 3.06 | 0.50 | -0.10 | -0.24 | 2.01 | 2.03 | 1.99 | 0.24 | -0.13 | -0.03 | 1.800 | 0.559 | 50.42 | 11.7 |
| 9.0 | 3.16 | 2.75 | 3.19 | 0.34 | -0.08 | -0.27 | 2.32 | 2.35 | 2.31 | 0.30 | -0.32 | -0.07 | 1.852 | 0.628 | 57.28 | 13.1 |
| 9.1 | 3.36 | 2.98 | 3.56 | 0.30 | -0.11 | -0.47 | 2.36 | 2.18 | 2.41 | 0.31 | -0.25 | -0.11 | 1.915 | 0.605 | 55.83 | 13.5 |
| 9.2 | 3.30 | 2.67 | 3.37 | -0.06 | -0.12 | -0.19 | 2.60 | 2.26 | 2.77 | 0.42 | -0.41 | -0.35 | 1.889 | 0.673 | 62.79 | 14.1 |
| 9.3 | 3.56 | 2.95 | 3.56 | -0.27 | 0.04 | -0.12 | 2.61 | 2.32 | 2.66 | 0.10 | -0.32 | -0.30 | 1.945 | 0.651 | 61.34 | 14.5 |
| 9.4 | 3.55 | 2.87 | 3.75 | -0.13 | -0.05 | -0.05 | 3.21 | 2.33 | 3.13 | -0.09 | -0.51 | -0.31 | 1.980 | 0.730 | 69.54 | 15.8 |
| 9.5 | 3.58 | 3.21 | 3.79 | -0.10 | 0.20 | -0.11 | 3.69 | 2.47 | 3.69 | -0.07 | -0.59 | -0.20 | 2.043 | 0.803 | 77.34 | 17.5 |
| 9.6 | 3.47 | 3.27 | 3.61 | -0.08 | 0.23 | -0.15 | 3.69 | 2.72 | 4.09 | -0.31 | -0.42 | -0.29 | 2.045 | 0.855 | 83.23 | 18.2 |
| 9.7 | 3.03 | 3.10 | 2.82 | 0.25 | 0.25 | -0.14 | 3.91 | 2.74 | 4.27 | -0.26 | -0.45 | -0.33 | 1.961 | 0.928 | 91.27 | 18.6 |
| 9.8 | 3.10 | 3.18 | 2.70 | 0.26 | 0.27 | -0.12 | 3.95 | 2.99 | 4.11 | -0.14 | -0.34 | -0.37 | 1.967 | 0.937 | 93.02 | 18.8 |
| 9.9 | 2.92 | 3.12 | 2.58 | 0.39 | 0.38 | -0.10 | 4.12 | 3.07 | 4.06 | 0.00 | -0.42 | -0.34 | 1.948 | 0.963 | 96.58 | 19.1 |
| 10.0 | 2.89 | 3.13 | 2.55 | 0.23 | 0.47 | -0.04 | 4.41 | 3.33 | 4.11 | 0.15 | -0.17 | -0.49 | 1.967 | 1.005 | 101.82 | 19.9 |
| 10.1 | 2.42 | 3.14 | 2.34 | 0.20 | 0.36 | 0.03 | 4.37 | 3.38 | 4.20 | 0.07 | -0.05 | -0.64 | 1.925 | 1.034 | 105.89 | 20.1 |
| 10.2 | 2.05 | 2.55 | 1.92 | 0.23 | 0.23 | 0.32 | 4.41 | 3.56 | 4.30 | 0.17 | -0.19 | -0.66 | 1.845 | 1.109 | 114.62 | 20.9 |
| 10.3 | 2.25 | 2.84 | 2.13 | 0.12 | 0.34 | 0.39 | 4.39 | 3.47 | 4.06 | 0.34 | -0.33 | -0.59 | 1.878 | 1.058 | 110.49 | 20.3 |
| 10.4 | 1.67 | 2.72 | 1.73 | -0.19 | 0.42 | 0.61 | 4.36 | 3.53 | 4.16 | 0.00 | -0.05 | -0.45 | 1.808 | 1.110 | 116.97 | 21.3 |
| 10.5 | 1.79 | 2.59 | 1.65 | 0.14 | 0.28 | 0.64 | 4.16 | 3.62 | 4.00 | -0.02 | -0.08 | -0.31 | 1.791 | 1.095 | 116.58 | 20.8 |
| 10.6 | 1.57 | 2.62 | 1.38 | -0.06 | 0.31 | 0.65 | 4.44 | 3.70 | 4.05 | 0.19 | -0.10 | -0.19 | 1.778 | 1.142 | 122.74 | 21.7 |
| 10.7 | 1.14 | 2.46 | 1.28 | -0.09 | 0.30 | 0.70 | 4.04 | 3.52 | 3.51 | -0.03 | -0.15 | 0.04 | 1.682 | 1.097 | 119.01 | 20.6 |
| 10.8 | 1.03 | 2.46 | 1.41 | -0.03 | 0.35 | 0.58 | 4.10 | 4.01 | 3.57 | 0.02 | -0.13 | 0.19 | 1.712 | 1.138 | 124.55 | 21.4 |
| 10.9 | 1.22 | 2.40 | 1.68 | -0.02 | 0.39 | 0.48 | 3.60 | 3.81 | 3.45 | 0.13 | 0.00 | 0.28 | 1.702 | 1.063 | 117.41 | 19.7 |
| 11.0 | 1.24 | 2.20 | 1.46 | -0.29 | 0.33 | 0.32 | 3.62 | 3.91 | 3.54 | 0.07 | -0.08 | 0.26 | 1.684 | 1.095 | 122.10 | 20.2 |
| 11.1 | 1.22 | 2.32 | 1.58 | -0.37 | 0.51 | 0.36 | 3.86 | 4.07 | 3.70 | -0.04 | -0.09 | 0.12 | 1.724 | 1.125 | 126.53 | 21.2 |
| 11.2 | 0.97 | 2.01 | 1.42 | -0.24 | 0.58 | 0.40 | 3.93 | 4.61 | 3.87 | -0.51 | 0.12 | 0.31 | 1.711 | 1.209 | 137.19 | 22.8 |
| 11.3 | 0.88 | 1.56 | 1.21 | 0.01 | 0.38 | 0.17 | 3.68 | 4.22 | 3.80 | -0.41 | 0.27 | 0.32 | 1.628 | 1.197 | 137.11 | 22.0 |
| 11.4 | 0.70 | 1.41 | 0.99 | 0.06 | 0.30 | 0.25 | 3.50 | 4.06 | 3.65 | -0.36 | 0.22 | 0.28 | 1.566 | 1.193 | 137.82 | 21.9 |
| 11.5 | 0.72 | 1.19 | 0.94 | 0.31 | 0.34 | 0.16 | 3.42 | 4.22 | 3.61 | -0.30 | 0.26 | 0.37 | 1.552 | 1.209 | 140.87 | 22.2 |
| 11.6 | 0.73 | 1.04 | 0.86 | 0.25 | 0.19 | 0.00 | 3.19 | 3.88 | 3.35 | -0.21 | 0.35 | 0.32 | 1.494 | 1.163 | 136.69 | 21.0 |
| 11.7 | 0.80 | 1.09 | 1.02 | 0.21 | 0.20 | 0.02 | 3.24 | 4.22 | 3.63 | -0.14 | 0.39 | 0.27 | 1.548 | 1.194 | 141.60 | 21.7 |
| 11.8 | 0.81 | 0.42 | 0.49 | 0.26 | -0.12 | -0.05 | 3.03 | 4.09 | 3.51 | -0.23 | 0.39 | 0.16 | 1.442 | 1.227 | 146.77 | 22.6 |
| 11.9 | 0.81 | 0.52 | 0.72 | 0.34 | -0.04 | 0.14 | 3.09 | 3.62 | 3.27 | -0.15 | 0.12 | 0.22 | 1.427 | 1.164 | 140.45 | 21.3 |
| 12.0 | 1.07 | 0.53 | 0.89 | 0.44 | 0.01 | -0.02 | 3.20 | 3.64 | 3.35 | -0.15 | 0.12 | 0.27 | 1.471 | 1.155 | 140.42 | 21.0 |
| 12.1 | 0.86 | 0.46 | 0.70 | 0.43 | 0.11 | 0.00 | 3.37 | 3.20 | 3.59 | 0.18 | 0.03 | 0.13 | 1.436 | 1.179 | 144.54 | 21.8 |
| 12.2 | 0.95 | 0.71 | 0.22 | 0.23 | 0.09 | 0.01 | 3.17 | 3.13 | 3.05 | 0.16 | 0.23 | 0.14 | 1.379 | 1.129 | 139.66 | 20.7 |
| 12.3 | 0.64 | 0.45 | 0.32 | 0.15 | 0.00 | 0.02 | 3.39 | 3.26 | 2.85 | 0.15 | 0.22 | 0.17 | 1.356 | 1.168 | 145.66 | 21.6 |
| 12.4 | 0.85 | 0.59 | 0.60 | 0.30 | -0.17 | 0.03 | 3.22 | 3.04 | 2.67 | 0.12 | 0.15 | 0.22 | 1.366 | 1.089 | 136.88 | 19.5 |
| 12.5 | 0.34 | 0.48 | 0.51 | 0.15 | -0.02 | -0.07 | 3.42 | 2.99 | 2.90 | 0.27 | 0.09 | 0.21 | 1.337 | 1.160 | 146.95 | 21.4 |
| 12.6 | 0.47 | 0.65 | 0.65 | 0.14 | -0.12 | -0.13 | 3.15 | 2.94 | 2.80 | 0.31 | -0.08 | 0.13 | 1.344 | 1.103 | 140.90 | 19.9 |
| 12.7 | 0.25 | 0.36 | 0.55 | -0.01 | -0.04 | -0.10 | 2.94 | 2.94 | 2.60 | 0.20 | -0.05 | 0.01 | 1.272 | 1.110 | 142.91 | 20.4 |
| 12.8 | 0.43 | 0.61 | 0.78 | -0.06 | 0.12 | 0.03 | 2.93 | 2.87 | 2.82 | 0.19 | -0.05 | 0.02 | 1.331 | 1.080 | 140.07 | 19.3 |
| 12.9 | 0.38 | 0.39 | 0.45 | -0.11 | 0.15 | 0.09 | 2.83 | 2.81 | 2.70 | 0.22 | -0.01 | 0.07 | 1.268 | 1.095 | 143.22 | 20.0 |
| 13.0 | 0.51 | 0.45 | 0.58 | -0.23 | 0.06 | 0.12 | 2.90 | 2.56 | 2.55 | 0.08 | 0.19 | 0.13 | 1.271 | 1.052 | 138.59 | 18.9 |
| 13.1 | 0.38 | 0.63 | 0.63 | -0.16 | -0.07 | 0.05 | 2.93 | 2.65 | 2.79 | -0.05 | 0.16 | 0.28 | 1.302 | 1.071 | 142.18 | 19.2 |
| 13.2 | 0.13 | 0.48 | 0.44 | -0.12 | -0.12 | -0.04 | 3.05 | 2.73 | 2.77 | 0.02 | 0.11 | 0.23 | 1.268 | 1.122 | 150.14 | 20.8 |
| 13.3 | 0.19 | 0.59 | 0.51 | -0.15 | -0.11 | -0.04 | 2.80 | 2.68 | 2.73 | -0.09 | 0.04 | 0.25 | 1.266 | 1.083 | 145.97 | 19.8 |
| 13.4 | 0.07 | 0.50 | 0.48 | -0.02 | -0.02 | -0.11 | 2.59 | 2.58 | 2.53 | -0.15 | -0.05 | 0.20 | 1.212 | 1.057 | 143.57 | 19.4 |
| 13.5 | 0.09 | 0.44 | 0.46 | -0.01 | -0.02 | -0.18 | 2.56 | 2.64 | 2.65 | -0.03 | 0.05 | 0.16 | 1.217 | 1.073 | 146.88 | 19.9 |
| 13.6 | 0.16 | 0.46 | 0.48 | -0.01 | -0.09 | -0.09 | 2.46 | 2.57 | 2.60 | -0.08 | -0.02 | 0.08 | 1.211 | 1.049 | 144.54 | 19.2 |
| 13.7 | 0.18 | 0.37 | 0.32 | 0.00 | -0.08 | -0.11 | 2.54 | 2.49 | 2.62 | -0.07 | -0.06 | 0.17 | 1.195 | 1.066 | 148.04 | 19.7 |
| 13.8 | 0.20 | 0.52 | 0.40 | -0.01 | -0.03 | -0.13 | 2.44 | 2.47 | 2.55 | -0.10 | -0.01 | 0.09 | 1.203 | 1.035 | 144.76 | 18.8 |
| 13.9 | -0.04 | 0.41 | 0.17 | 0.01 | -0.09 | -0.14 | 2.47 | 2.53 | 2.59 | -0.13 | -0.04 | 0.03 | 1.165 | 1.085 | 152.90 | 20.7 |
| 14.0 | -0.04 | 0.38 | 0.00 | 0.04 | -0.02 | -0.05 | 2.27 | 2.48 | 2.36 | -0.12 | -0.15 | 0.03 | 1.116 | 1.063 | 150.87 | 20.5 |
| 14.1 | -0.04 | 0.35 | 0.21 | 0.08 | 0.06 | 0.00 | 2.17 | 2.45 | 2.15 | -0.09 | -0.11 | 0.08 | 1.103 | 1.022 | 146.06 | 19.4 |
| 14.2 | 0.04 | 0.21 | 0.27 | 0.08 | 0.07 | -0.06 | 1.96 | 2.21 | 2.09 | -0.05 | -0.07 | 0.17 | 1.064 | 0.981 | 141.17 | 18.5 |
| 14.3 | 0.08 | 0.27 | 0.28 | 0.07 | 0.06 | -0.08 | 1.98 | 2.27 | 2.16 | -0.10 | -0.11 | 0.15 | 1.086 | 0.983 | 142.51 | 18.3 |
| 14.4 | 0.11 | 0.24 | 0.22 | 0.16 | 0.09 | -0.16 | 1.92 | 2.22 | 2.12 | -0.08 | -0.08 | 0.13 | 1.069 | 0.976 | 142.38 | 18.3 |
| 14.5 | 0.25 | 0.35 | 0.21 | 0.15 | 0.11 | -0.11 | 1.81 | 2.15 | 2.01 | -0.04 | -0.02 | 0.12 | 1.066 | 0.932 | 136.98 | 17.0 |
| 14.6 | 0.27 | 0.27 | 0.28 | 0.14 | 0.09 | -0.17 | 1.82 | 2.10 | 1.92 | 0.07 | -0.06 | 0.15 | 1.058 | 0.920 | 136.15 | 16.7 |
| 14.7 | 0.28 | 0.15 | 0.22 | 0.06 | 0.13 | -0.25 | 1.88 | 2.09 | 1.97 | 0.04 | -0.06 | 0.09 | 1.051 | 0.942 | 140.42 | 17.6 |
| 14.8 | 0.14 | 0.16 | 0.27 | 0.07 | 0.18 | -0.23 | 1.76 | 1.82 | 1.91 | 0.05 | -0.02 | 0.01 | 1.007 | 0.908 | 136.21 | 17.3 |
| 14.9 | 0.35 | 0.45 | 0.35 | 0.03 | 0.16 | -0.17 | 1.68 | 1.79 | 1.86 | 0.04 | 0.07 | -0.05 | 1.049 | 0.847 | 127.90 | 14.9 |
| 15.0 | 0.39 | 0.46 | 0.39 | 0.06 | 0.15 | -0.12 | 1.70 | 1.90 | 1.91 | 0.02 | 0.06 | -0.01 | 1.072 | 0.857 | 130.29 | 14.8 |
| 15.5 | 0.57 | 0.50 | 0.42 | 0.01 | 0.00 | -0.15 | 1.65 | 1.81 | 1.70 | -0.05 | 0.08 | -0.02 | 1.069 | 0.805 | 126.40 | 13.3 |
| 16.0 | 0.56 | 0.63 | 0.43 | -0.03 | 0.00 | -0.01 | 1.70 | 1.78 | 1.68 | 0.01 | 0.04 | -0.13 | 1.083 | 0.794 | 128.82 | 12.8 |
| 16.5 | 0.61 | 0.49 | 0.52 | -0.01 | 0.02 | 0.04 | 1.77 | 1.78 | 1.46 | -0.11 | 0.04 | -0.02 | 1.070 | 0.780 | 130.39 | 12.5 |
| 17.0 | 0.60 | 0.69 | 0.68 | 0.02 | 0.05 | -0.05 | 1.65 | 1.72 | 1.46 | -0.08 | -0.01 | -0.01 | 1.096 | 0.736 | 126.74 | 11.1 |
| 17.5 | 0.65 | 0.69 | 0.88 | 0.08 | 0.00 | 0.00 | 1.68 | 1.63 | 1.55 | -0.03 | 0.08 | -0.05 | 1.122 | 0.722 | 128.02 | 10.7 |
| 18.0 | 0.72 | 0.73 | 0.88 | 0.06 | 0.00 | -0.07 | 1.61 | 1.65 | 1.54 | 0.03 | 0.01 | -0.02 | 1.131 | 0.708 | 129.20 | 10.3 |
| 18.5 | 0.56 | 0.54 | 0.73 | 0.01 | -0.02 | 0.00 | 1.74 | 1.84 | 1.71 | -0.08 | 0.00 | 0.06 | 1.111 | 0.792 | 148.57 | 12.6 |
| 19.0 | 0.45 | 0.44 | 0.64 | 0.05 | 0.00 | -0.03 | 1.67 | 1.70 | 1.81 | -0.05 | 0.00 | -0.01 | 1.075 | 0.803 | 154.72 | 13.2 |
| 19.5 | 0.48 | 0.46 | 0.53 | 0.09 | 0.09 | -0.04 | 1.61 | 1.76 | 1.74 | -0.03 | -0.05 | -0.06 | 1.064 | 0.800 | 158.21 | 13.2 |
| 20.0 | 0.51 | 0.39 | 0.41 | 0.06 | -0.04 | 0.00 | 1.74 | 1.71 | 1.77 | 0.00 | 0.04 | -0.05 | 1.056 | 0.824 | 166.98 | 13.9 |
| 20.5 | 0.29 | 0.28 | 0.43 | 0.08 | 0.01 | 0.05 | 1.68 | 1.68 | 1.79 | 0.02 | -0.05 | 0.01 | 1.019 | 0.842 | 174.91 | 14.9 |
| 21.0 | 0.28 | 0.22 | 0.15 | 0.08 | 0.04 | -0.04 | 1.64 | 1.61 | 1.64 | 0.06 | -0.01 | 0.02 | 0.963 | 0.844 | 179.63 | 15.7 |
| 21.5 | 0.13 | 0.05 | 0.02 | 0.00 | 0.02 | 0.03 | 1.41 | 1.32 | 1.53 | 0.01 | -0.04 | -0.03 | 0.863 | 0.823 | 179.36 | 16.8 |
| 22.0 | 0.22 | 0.25 | 0.22 | 0.06 | 0.08 | -0.02 | 1.38 | 1.23 | 1.26 | 0.04 | 0.03 | 0.00 | 0.878 | 0.736 | 164.11 | 13.8 |
| 22.5 | 0.24 | 0.29 | 0.32 | 0.02 | 0.07 | -0.04 | 1.37 | 1.43 | 1.36 | 0.10 | 0.06 | 0.03 | 0.922 | 0.752 | 171.46 | 13.5 |
| 23.0 | 0.27 | 0.29 | 0.32 | -0.07 | 0.00 | -0.01 | 1.47 | 1.47 | 1.39 | 0.06 | 0.05 | -0.05 | 0.941 | 0.767 | 178.86 | 13.6 |
| 23.5 | -0.17 | -0.10 | -0.06 | -0.04 | -0.06 | -0.01 | 1.46 | 1.44 | 1.51 | 0.00 | 0.03 | 0.09 | 0.826 | 0.890 | 211.97 | 19.9 |
| 24.0 | -0.21 | -0.20 | -0.24 | 0.05 | -0.03 | 0.01 | 1.16 | 1.16 | 1.18 | 0.02 | -0.06 | -0.02 | 0.697 | 0.838 | 203.83 | 22.2 |
| 24.5 | -0.18 | -0.14 | -0.13 | 0.01 | 0.03 | 0.02 | 0.99 | 0.94 | 0.96 | 0.06 | -0.01 | 0.02 | 0.640 | 0.751 | 186.38 | 21.3 |
| 25.0 | -0.08 | -0.09 | -0.08 | -0.01 | 0.02 | -0.01 | 0.81 | 0.81 | 0.82 | 0.05 | 0.02 | -0.01 | 0.606 | 0.672 | 170.31 | 20.1 |

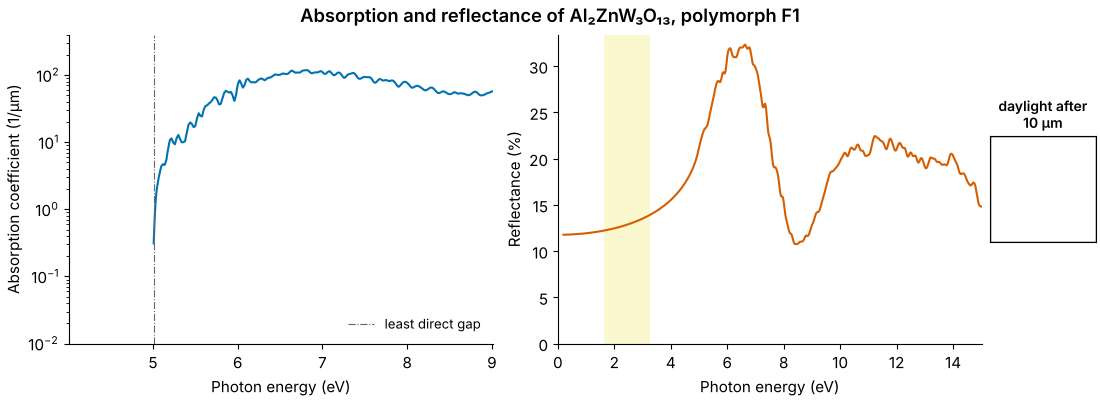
The absorption coefficient of the mean permittivity (left), and the reflectance face on as a mean over polarisations, smoothed by 0.05 eV (middle), moved up by 1.13 eV to HSE06's gap. Yellow marks the visible range. The square is the colour of daylight after 10 µm of the crystal, with no loss to reflection.

Daylight that has passed 10 µm of the crystal has the CIELAB coordinates L* 100, a* 0, b* 0, which is colourless. With no shift it has L* 100, a* 0, b* 0, which is colourless. Daylight and the eye are the CIE's standards, D65 and the observer of 1931.

These are the most prominent peaks of the mean ε₂ between bands below 15 eV, after smoothing by 0.1 eV. The shares are those of the transitions within 0.25 eV of each, by the shells on which they start and end.

| Energy (eV) | ε₂ | Largest shares |
| --- | --- | --- |
| 6.50 | 7.84 | O p → W d 61% and O p → O p 23% |
| 10.16 | 4.01 | O p → W d 43% and O p → O p 18% |

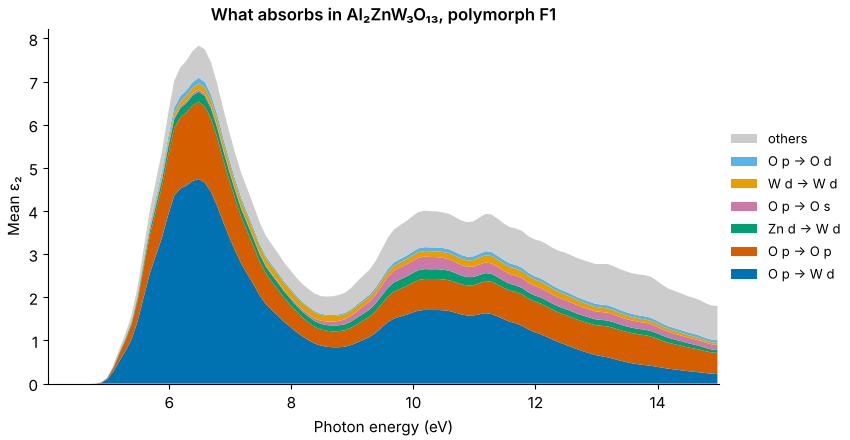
The mean ε₂, moved up by 1.13 eV to HSE06's gap, smoothed by 0.1 eV and split by the shells on which its transitions start and end. The shares are those at the coarser mesh's points, by the states' weights in the atoms' spheres.

#### Energy loss and films

A fast electron loses energy in proportion to −Im(1/ε), which peaks at a plasmon, where ε₁ passes through zero. A peak at which ε₁ stays far from zero comes from transitions between bands, and the main plasmon can lie above the range shown. Local fields, which are left out, move such peaks, and transitions above 30 eV count here only by their static part. The curve is highest near the end of its range, and isn't reliable there, since local fields can damp such a rise strongly and the calculated bands are running out.

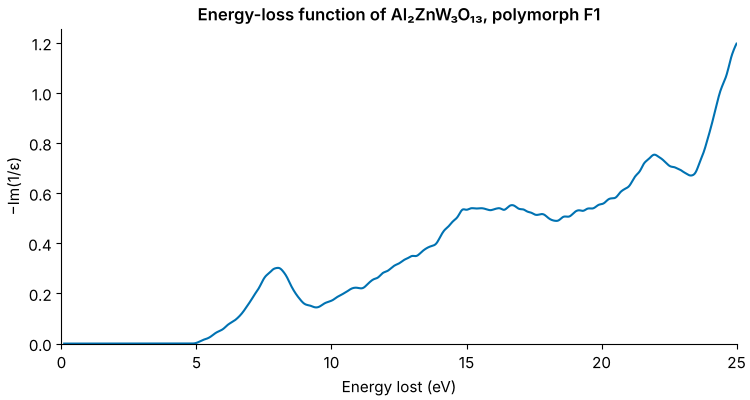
The loss function of the mean permittivity, as fast electrons would see it at small angles, moved up by 1.13 eV to HSE06's gap, smoothed by 0.1 eV.

| Peak (eV) | −Im(1/ε) | ε₁ there | ε₂ there |
| --- | --- | --- | --- |
| 8.02 | 0.30 | 1.13 | 2.48 |

A free-standing film of thickness d passes the share |(1 − r²) e^(iδ) / (1 − r² e^(2iδ))|² of the light, with r = (√ε − 1)/(√ε + 1) and δ = 2π √ε d/λ. The table gives it in %, for the mean permittivity.

| Wavelength (nm) | 50 nm | 200 nm | 1000 nm |
| --- | --- | --- | --- |
| 193 | 0.4 | 0.0 | 0.0 |
| 248 | 90.1 | 46.8 | 73.7 |
| 355 | 60.0 | 56.1 | 56.1 |
| 405 | 58.1 | 88.0 | 68.7 |
| 486 | 60.3 | 74.4 | 74.0 |
| 589 | 65.3 | 61.7 | 91.8 |
| 656 | 68.7 | 73.1 | 65.4 |
| 1064 | 83.2 | 79.2 | 91.3 |
| 1550 | 90.9 | 62.3 | 67.1 |
| 2500 | 96.2 | 69.2 | 66.6 |

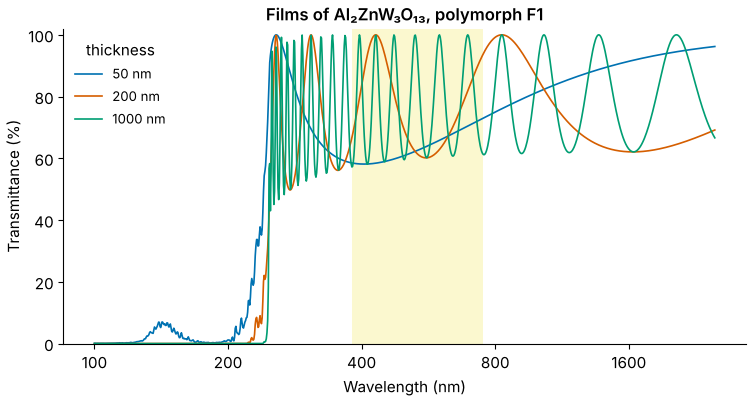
The transmittance of free-standing films of fine grains, with their interference fringes, moved up by 1.13 eV to HSE06's gap. Yellow marks the visible range.

#### Refractive index

Under the gap the principal indices are the roots of the tensor's eigenvalues, and the birefringence is the greatest less the least. The lattice's part, which lowers the index in the infrared, is left out.

| Wavelength (nm) | Least | Middle | Greatest | Mean | Birefringence |
| --- | --- | --- | --- | --- | --- |
| 355 | 2.172 | 2.194 | 2.288 | 2.218 | 0.116 |
| 405 | 2.127 | 2.145 | 2.233 | 2.168 | 0.106 |
| 486 | 2.087 | 2.102 | 2.185 | 2.125 | 0.099 |
| 589 | 2.060 | 2.075 | 2.154 | 2.097 | 0.094 |
| 656 | 2.050 | 2.064 | 2.142 | 2.086 | 0.092 |
| 1064 | 2.026 | 2.038 | 2.113 | 2.059 | 0.088 |
| 1550 | 2.018 | 2.031 | 2.105 | 2.051 | 0.087 |
| 2500 | 2.014 | 2.026 | 2.100 | 2.047 | 0.086 |
| 5000 | 2.012 | 2.024 | 2.098 | 2.045 | 0.086 |

The Abbe number is (n₅₈₉ − 1)/(n₄₈₆ − n₆₅₆) = 1.0966/0.03910 = 28. Infrared phonons and excitons, which are missing, would both lower it.

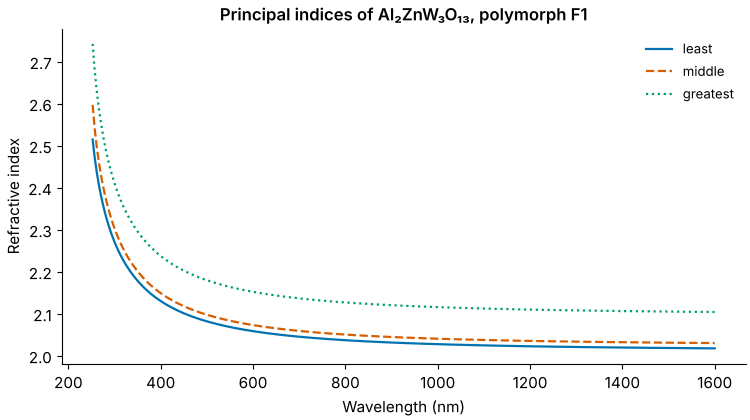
The three principal refractive indices where the crystal doesn't absorb by direct transitions, moved up by 1.13 eV to HSE06's gap. The lattice's part is left out.

Up to 3.76 eV the mean permittivity fits Sellmeier's form n² = 2.2414 + 1.9384 λ²/(λ² − 0.03493), with λ in µm, and misses by 5.0e-04 as a root mean square. From it come the group index, n − λ dn/dλ, and the dispersion of the group velocity, λ³/(2πc²) d²n/dλ². The lattice's part, which turns the dispersion negative in the infrared, is left out.

| Wavelength (nm) | Index | Group index | Dispersion (fs²/mm) |
| --- | --- | --- | --- |
| 355 | 2.219 | 2.682 | 1260 |
| 405 | 2.169 | 2.476 | 868 |
| 486 | 2.125 | 2.311 | 577 |
| 589 | 2.097 | 2.212 | 407 |
| 656 | 2.086 | 2.175 | 344 |
| 1064 | 2.059 | 2.090 | 181 |
| 1550 | 2.051 | 2.066 | 119 |
| 2500 | 2.047 | 2.052 | 72 |

#### Excitons

The gap is indirect, so this is the exciton between the two band edges, and not the one that light makes directly. The band structure's run gave the edges' curvatures along x, y and z, as inverse masses in units of the free electron's: 0.168, 0.388, 0.010 for holes and 0.215, 0.105, 0.173 for electrons. Their means are 0.189 and 0.164, so the reduced mass is μ = 1/(0.189 + 0.164) = 2.833. With the electronic permittivity ε = 4.18, the hydrogen model binds an exciton by 13.606 eV × μ/ε² = 2207 meV, at a radius of 0.529 Å × ε/μ = 0.8 Å. That radius is under 8 Å, the least at which the model is trusted here, so the number only says that the exciton is tightly bound.

#### Error bars

Each value was found again from the coarser mesh's spectrum, and with the gap raised by its own error bar. Its error bar is the root of the sum of the two changes' squares. That covers the sampling of the Brillouin zone alone. The last column has each value with r²SCAN+rVV10's own gap, and so shows how much it hangs on the functional. Neither covers excitons, local fields or the lattice's motion.

|  | Finer mesh | Coarser mesh | Gap raised by its error bar | ± | With no shift |
| --- | --- | --- | --- | --- | --- |
| Mean electronic permittivity after the shift | 4.179 | 4.179 | 4.177 | 0.003 | 4.641 |
| Least principal permittivity | 4.046 | 4.045 | 4.043 | 0.003 | 4.477 |
| Greatest principal permittivity | 4.397 | 4.396 | 4.394 | 0.003 | 4.905 |
| Mean index at 589 nm | 2.0966 | 2.0965 | 2.0958 | 0.0008 | 2.2434 |
| Birefringence at 589 nm without local fields | 0.0939 | 0.0939 | 0.0938 | 0.0001 | 0.1152 |
| Abbe number | 28.0 | 28.0 | 28.1 | 0.1 | 17.3 |
| Energy at which absorption first reaches 1 per µm (eV) | 5.026 | 5.031 | 5.033 | 0.009 | 3.899 |
| Absorption 0.5 eV above the least direct gap (1/µm) | 19.67 | 21.73 | 18.97 | 2.18 | 14.77 |
| Absorption 1 eV above the least direct gap (1/µm) | 76.90 | 69.66 | 81.25 | 8.45 | 66.39 |
| Reflectance at 589 nm (%) | 12.54 | 12.54 | 12.53 | 0.01 | 14.69 |

The error bar of HSE06's gaps is the 0.0076 eV between its two meshes, and covers the mesh alone.

#### Limits

The least gap is 0.06 eV under the least direct one, and absorption between the two, which needs a phonon, is left out.

The shift rests on HSE06. Another hybrid can give another gap, which the error bars don't cover.

The exciton's radius is too small for the hydrogen model, so its binding is only a rough size.

Local fields differ between the axes, so they can change the birefringence by far more than its error bar here. A self-consistent response to a field includes them, and this spectrum doesn't.



Further known sources of error: the limited number of empty bands.

## Carrier masses of Al2ZnW3O13 (F1)

The bands are VASP's, in r²SCAN, with a Hubbard U where the polymorph has one.

The values are those of state F1-1, which stands for the polymorph.

### The bands

The cell, in Å, is the one relaxed in r²SCAN+rVV10, with 19 atoms. Tensors below are in its Cartesian frame, directions in square brackets are the nearest short multiples of its vectors, within 8°, and k-points are fractions of its reciprocal vectors.

```
    4.9824     0.0019     0.0021
    0.8866     4.8957    -0.0009
    0.0251     1.7485     8.9390
```

The density was found in r²SCAN with spin–orbit coupling, in VASP, with plane waves to 500 eV on a 5×5×3 mesh. rVV10, which serves the forces, is left out.

VASP printed these iterations, with the energy, its change and the residuals:

```
       N       E                     dE             d eps       ncg     rms          rms(c)
DAV:   1    -0.315317930401E+03   -0.31532E+03   -0.13868E+01 45600   0.548E+01    0.414E+01
DAV:   2    -0.312606438341E+03    0.27115E+01   -0.28090E+00 47632   0.229E+01    0.418E+01
DAV:   3    -0.312570553204E+03    0.35885E-01   -0.93062E-01 47016   0.867E+00    0.405E+01
DAV:   4    -0.312849372081E+03   -0.27882E+00   -0.10541E+00 47720   0.984E+00    0.183E+01
DAV:   5    -0.312528858396E+03    0.32051E+00   -0.48908E-01 46536   0.881E+00    0.494E+00
DAV:   6    -0.312528354226E+03    0.50417E-03   -0.14356E-01 45168   0.213E+00    0.245E+00
DAV:   7    -0.312525317205E+03    0.30370E-02   -0.13303E-02 46528   0.894E-01    0.654E-01
DAV:   8    -0.312525330026E+03   -0.12822E-04   -0.31020E-03 45944   0.459E-01    0.652E-01
DAV:   9    -0.312524821874E+03    0.50815E-03   -0.14955E-03 46384   0.420E-01    0.162E-01
DAV:  10    -0.312524795809E+03    0.26064E-04   -0.51203E-04 40496   0.157E-01    0.185E-01
DAV:  11    -0.312524797430E+03   -0.16209E-05   -0.54819E-05 18656   0.576E-02    0.144E-01
DAV:  12    -0.312524804189E+03   -0.67583E-05   -0.25336E-05 16456   0.902E-02    0.534E-02
DAV:  13    -0.312524808195E+03   -0.40068E-05   -0.13810E-05 16192   0.960E-02    0.147E-02
DAV:  14    -0.312524810710E+03   -0.25144E-05   -0.26569E-05 16064   0.438E-02
   1 F= -.31252481E+03 E0= -.31252481E+03  d E =-.210478E-25  mag=    -0.0000     0.0000     0.0000
```

Transport needs the bands' slopes within a few kT of each edge, which a uniform mesh smooths over where a valley is narrow. So the levels were found on an 8×8×6 mesh. No band bends sharply enough near an edge to need a finer spacing there. The mesh has 196 distinct k-points. 24 valence and 14 conduction bands come within 1.2 eV of the edges, and BoltzTraP2 fitted each by a Fourier series that reaches 99 Å in real space. The density, the levels and the fit took 10386 s on 16 CPUs (Intel Xeon).

These are the levels in eV that VASP returned at the 160 k-points that come nearest to either edge, with the nearest first. V1 is the highest valence level and C1 the lowest conduction level.

| k | V3 | V2 | V1 | C1 | C2 | C3 |
| --- | --- | --- | --- | --- | --- | --- |
| (0, 0, 0.167) | 3.3024 | 3.4735 | 3.4780 | 7.3299 | 7.3743 | 7.4175 |
| (0, 0, 0) | 3.3265 | 3.4777 | 3.4777 | 7.3488 | 7.3488 | 7.4565 |
| (0.375, −0.25, −0.167) | 3.2784 | 3.3621 | 3.3685 | 7.1713 | 7.2924 | 7.3960 |
| (0.375, −0.25, −0.333) | 3.2965 | 3.3628 | 3.3680 | 7.1730 | 7.2932 | 7.3727 |
| (0.125, 0, −0.167) | 3.2732 | 3.4659 | 3.4718 | 7.3033 | 7.3515 | 7.4104 |
| (0.125, 0, −0.333) | 3.2423 | 3.4624 | 3.4676 | 7.2776 | 7.3442 | 7.3919 |
| (0.375, −0.375, −0.333) | 3.2801 | 3.3516 | 3.3584 | 7.1799 | 7.3187 | 7.3626 |
| (0.5, 0.25, 0.167) | 3.2778 | 3.3825 | 3.3875 | 7.1804 | 7.2815 | 7.3880 |
| (0, 0, 0.333) | 3.2524 | 3.4598 | 3.4650 | 7.3208 | 7.3623 | 7.4101 |
| (0.375, −0.375, −0.167) | 3.3051 | 3.3382 | 3.3509 | 7.1825 | 7.3088 | 7.3785 |
| (0.5, 0.375, 0.167) | 3.3198 | 3.3555 | 3.3620 | 7.1847 | 7.3012 | 7.3798 |
| (0.125, 0, 0) | 3.3060 | 3.4549 | 3.4624 | 7.3392 | 7.3533 | 7.4342 |
| (0.375, −0.25, 0) | 3.2889 | 3.3648 | 3.3711 | 7.1886 | 7.3032 | 7.3967 |
| (0.5, 0.25, 0) | 3.2846 | 3.3776 | 3.3821 | 7.1888 | 7.3162 | 7.3868 |
| (0.5, 0.375, 0.333) | 3.3037 | 3.3754 | 3.3834 | 7.1910 | 7.2686 | 7.3805 |
| (0.375, −0.25, 0.5) | 3.3057 | 3.3775 | 3.3885 | 7.1922 | 7.3063 | 7.3523 |
| (0.5, 0.25, 0.333) | 3.3219 | 3.3847 | 3.3866 | 7.1937 | 7.2575 | 7.3842 |
| (0.125, 0, 0.167) | 3.2946 | 3.4443 | 3.4533 | 7.3317 | 7.3684 | 7.4320 |
| (0.375, −0.125, −0.333) | 3.2853 | 3.3896 | 3.3923 | 7.1941 | 7.2572 | 7.3763 |
| (0.125, 0.125, −0.167) | 3.2322 | 3.4458 | 3.4525 | 7.3152 | 7.3597 | 7.4037 |
| (0.375, −0.125, −0.167) | 3.2560 | 3.3947 | 3.3982 | 7.1955 | 7.2611 | 7.4092 |
| (0.125, 0.125, 0) | 3.2754 | 3.4461 | 3.4507 | 7.3304 | 7.3782 | 7.4357 |
| (0, 0, 0.5) | 3.2309 | 3.4505 | 3.4505 | 7.3293 | 7.3293 | 7.4371 |
| (0.25, −0.25, −0.333) | 3.2512 | 3.3221 | 3.3264 | 7.1971 | 7.3246 | 7.3864 |
| (0.375, −0.125, 0.5) | 3.2965 | 3.3906 | 3.3941 | 7.1972 | 7.2743 | 7.3473 |
| (0.5, 0.125, 0) | 3.2462 | 3.4143 | 3.4160 | 7.1983 | 7.2647 | 7.4087 |
| (0.125, 0, 0.5) | 3.2485 | 3.4453 | 3.4488 | 7.2738 | 7.3339 | 7.4046 |
| (0.25, 0.125, −0.167) | 3.2381 | 3.4448 | 3.4486 | 7.2985 | 7.3554 | 7.4009 |
| (0.375, −0.375, 0.5) | 3.2806 | 3.3800 | 3.3917 | 7.2000 | 7.3079 | 7.3765 |
| (0.5, 0.125, 0.167) | 3.2665 | 3.4224 | 3.4254 | 7.2002 | 7.2394 | 7.4094 |
| (0.25, −0.25, 0.5) | 3.2484 | 3.3413 | 3.3442 | 7.2011 | 7.3300 | 7.3770 |
| (0.375, −0.125, 0.333) | 3.2763 | 3.3929 | 3.3980 | 7.2017 | 7.2929 | 7.3526 |
| (0.5, 0.375, 0) | 3.3313 | 3.3600 | 3.3668 | 7.2019 | 7.3041 | 7.4077 |
| (0.375, −0.125, 0) | 3.2383 | 3.3923 | 3.3992 | 7.2031 | 7.2767 | 7.4175 |
| (0.125, 0, 0.333) | 3.2653 | 3.4368 | 3.4438 | 7.2980 | 7.3445 | 7.4275 |
| (0.25, −0.125, 0.5) | 3.2661 | 3.3681 | 3.3734 | 7.2034 | 7.3062 | 7.3685 |
| (0, 0.125, 0) | 3.2722 | 3.4341 | 3.4435 | 7.3255 | 7.3522 | 7.4117 |
| (0, 0.125, 0.167) | 3.2915 | 3.4377 | 3.4434 | 7.3085 | 7.3683 | 7.4184 |
| (0.5, 0.125, −0.167) | 3.2653 | 3.4015 | 3.4031 | 7.2042 | 7.2847 | 7.3855 |
| (0.25, −0.25, −0.167) | 3.2493 | 3.3047 | 3.3190 | 7.2047 | 7.3069 | 7.4281 |
| (0.25, 0.125, −0.333) | 3.2512 | 3.4359 | 3.4406 | 7.2873 | 7.3344 | 7.3745 |
| (0.375, −0.125, 0.167) | 3.2481 | 3.3899 | 3.3978 | 7.2066 | 7.2894 | 7.3922 |
| (0.375, −0.375, 0) | 3.3266 | 3.3465 | 3.3628 | 7.2068 | 7.2999 | 7.3873 |
| (0.5, 0, 0.167) | 3.2485 | 3.4177 | 3.4210 | 7.2079 | 7.2320 | 7.4174 |
| (0.375, −0.25, 0.167) | 3.2972 | 3.3757 | 3.3851 | 7.2081 | 7.3151 | 7.3692 |
| (0.25, 0.125, 0) | 3.2528 | 3.4320 | 3.4383 | 7.3070 | 7.3681 | 7.4372 |
| (0.5, 0, 0.333) | 3.2569 | 3.4149 | 3.4179 | 7.2093 | 7.2410 | 7.3801 |
| (0.5, 0.125, 0.333) | 3.3091 | 3.4190 | 3.4227 | 7.2094 | 7.2332 | 7.3890 |
| (0.125, 0.125, 0.167) | 3.3004 | 3.4345 | 3.4371 | 7.3364 | 7.3946 | 7.4352 |
| (0.375, −0.25, 0.333) | 3.3019 | 3.3865 | 3.3998 | 7.2101 | 7.3212 | 7.3446 |
| (0.25, 0, −0.333) | 3.2530 | 3.4307 | 3.4368 | 7.2523 | 7.3106 | 7.3682 |
| (0.125, 0.125, −0.333) | 3.2380 | 3.4273 | 3.4367 | 7.3041 | 7.3368 | 7.3972 |
| (0.25, −0.125, −0.333) | 3.2552 | 3.3615 | 3.3669 | 7.2105 | 7.3052 | 7.3701 |
| (0.25, −0.25, 0.333) | 3.2528 | 3.3454 | 3.3513 | 7.2107 | 7.3239 | 7.4043 |
| (0.5, 0.25, −0.167) | 3.3076 | 3.3796 | 3.3860 | 7.2119 | 7.3189 | 7.3765 |
| (0.25, −0.375, −0.167) | 3.2526 | 3.2904 | 3.3018 | 7.2120 | 7.3014 | 7.4266 |
| (0.25, −0.375, −0.333) | 3.2361 | 3.3060 | 3.3170 | 7.2123 | 7.3324 | 7.4006 |
| (0.25, 0, −0.167) | 3.2415 | 3.4263 | 3.4345 | 7.2801 | 7.3099 | 7.4072 |
| (0, 0.125, 0.333) | 3.2780 | 3.4280 | 3.4336 | 7.3031 | 7.3673 | 7.4151 |
| (0.5, 0.5, 0.333) | 3.2587 | 3.4224 | 3.4272 | 7.2148 | 7.2663 | 7.3785 |
| (0.5, 0.125, −0.333) | 3.3068 | 3.3989 | 3.4005 | 7.2156 | 7.2805 | 7.3560 |
| (0.25, −0.125, 0.333) | 3.2523 | 3.3697 | 3.3785 | 7.2158 | 7.3122 | 7.4041 |
| (0.25, 0, 0.5) | 3.2677 | 3.4264 | 3.4308 | 7.2384 | 7.3064 | 7.3793 |
| (0.375, 0.5, −0.333) | 3.2414 | 3.3784 | 3.3879 | 7.2170 | 7.3215 | 7.3441 |
| (0.5, 0.5, 0.5) | 3.2442 | 3.4295 | 3.4295 | 7.2301 | 7.2301 | 7.4073 |
| (0.5, 0, 0) | 3.2466 | 3.4214 | 3.4214 | 7.2185 | 7.2185 | 7.4355 |
| (0.375, 0, 0.333) | 3.2601 | 3.4135 | 3.4192 | 7.2186 | 7.2729 | 7.3828 |
| (0.5, 0.125, 0.5) | 3.3283 | 3.4078 | 3.4110 | 7.2186 | 7.2550 | 7.3533 |
| (0.375, 0.375, 0.167) | 3.2976 | 3.3161 | 3.3268 | 7.2187 | 7.3143 | 7.4287 |
| (0.25, 0, 0) | 3.2570 | 3.4182 | 3.4278 | 7.2962 | 7.3160 | 7.4529 |
| (0.375, 0.5, 0.5) | 3.2531 | 3.3910 | 3.3984 | 7.2195 | 7.2932 | 7.3817 |
| (0, 0.125, −0.167) | 3.2279 | 3.4152 | 3.4276 | 7.3250 | 7.3574 | 7.3931 |
| (0.5, 0.25, 0.5) | 3.3333 | 3.3937 | 3.4042 | 7.2203 | 7.2671 | 7.3593 |
| (0.5, 0.375, 0.5) | 3.2852 | 3.4064 | 3.4159 | 7.2203 | 7.2520 | 7.3814 |
| (0.25, −0.25, 0) | 3.2262 | 3.3195 | 3.3332 | 7.2213 | 7.3041 | 7.4421 |
| (0.125, 0.125, 0.333) | 3.2862 | 3.4219 | 3.4257 | 7.3297 | 7.3559 | 7.4169 |
| (0.5, 0.375, −0.333) | 3.2894 | 3.4158 | 3.4255 | 7.2392 | 7.2758 | 7.3577 |
| (0.5, 0.5, 0.167) | 3.2999 | 3.4020 | 3.4104 | 7.2220 | 7.2785 | 7.3918 |
| (0.375, 0.125, 0) | 3.2389 | 3.4191 | 3.4249 | 7.2432 | 7.3033 | 7.4406 |
| (0.25, −0.25, 0.167) | 3.2359 | 3.3368 | 3.3462 | 7.2227 | 7.3162 | 7.4285 |
| (0.25, −0.375, 0.5) | 3.2359 | 3.3370 | 3.3429 | 7.2229 | 7.3532 | 7.3881 |
| (0.375, 0.375, 0) | 3.2954 | 3.3129 | 3.3204 | 7.2233 | 7.3344 | 7.4261 |
| (0.25, 0, 0.333) | 3.2618 | 3.4169 | 3.4238 | 7.2530 | 7.3097 | 7.4230 |
| (0.375, 0, 0.5) | 3.2836 | 3.4083 | 3.4112 | 7.2236 | 7.2670 | 7.3522 |
| (0.25, −0.375, 0) | 3.2498 | 3.3177 | 3.3235 | 7.2237 | 7.2981 | 7.4269 |
| (0.25, 0, 0.167) | 3.2600 | 3.4136 | 3.4232 | 7.2825 | 7.3191 | 7.4565 |
| (0.375, −0.375, 0.333) | 3.2818 | 3.3981 | 3.4131 | 7.2242 | 7.2993 | 7.3938 |
| (0.375, 0.125, −0.167) | 3.2355 | 3.4168 | 3.4221 | 7.2432 | 7.3178 | 7.4067 |
| (0.375, 0, 0.167) | 3.2390 | 3.4145 | 3.4220 | 7.2275 | 7.2675 | 7.4272 |
| (0.125, 0.125, 0.5) | 3.2605 | 3.4141 | 3.4219 | 7.3133 | 7.3253 | 7.4075 |
| (0.25, 0.125, 0.5) | 3.2665 | 3.4165 | 3.4219 | 7.2819 | 7.3180 | 7.3887 |
| (0.375, 0.25, 0) | 3.2312 | 3.3669 | 3.3742 | 7.2259 | 7.3480 | 7.4267 |
| (0.375, 0.125, 0.167) | 3.2635 | 3.4157 | 3.4212 | 7.2463 | 7.2830 | 7.4379 |
| (0.25, 0.125, 0.167) | 3.2743 | 3.4144 | 3.4202 | 7.3059 | 7.3565 | 7.4405 |
| (0.375, 0.375, 0.333) | 3.2917 | 3.3403 | 3.3521 | 7.2272 | 7.2889 | 7.4023 |
| (0.375, 0, 0) | 3.2408 | 3.4124 | 3.4188 | 7.2377 | 7.2569 | 7.4427 |
| (0.5, 0, 0.5) | 3.2693 | 3.4164 | 3.4164 | 7.2284 | 7.2284 | 7.3682 |
| (0.25, −0.375, 0.333) | 3.2421 | 3.3435 | 3.3498 | 7.2286 | 7.3281 | 7.4281 |
| (0.375, 0.25, 0.167) | 3.2566 | 3.3653 | 3.3714 | 7.2286 | 7.3128 | 7.4208 |
| (0.25, −0.375, 0.167) | 3.2521 | 3.3337 | 3.3407 | 7.2291 | 7.3138 | 7.4318 |
| (0.375, 0.5, 0.333) | 3.2608 | 3.3905 | 3.4021 | 7.2292 | 7.2861 | 7.4110 |
| (0.375, −0.375, 0.167) | 3.3016 | 3.3841 | 3.4002 | 7.2296 | 7.2941 | 7.3985 |
| (0.25, −0.125, −0.167) | 3.2336 | 3.3633 | 3.3703 | 7.2299 | 7.3051 | 7.4143 |
| (0.375, 0.5, −0.167) | 3.2754 | 3.3588 | 3.3696 | 7.2310 | 7.3026 | 7.3607 |
| (0.375, 0.125, 0.333) | 3.2951 | 3.4116 | 3.4157 | 7.2445 | 7.2820 | 7.3982 |
| (0.375, 0.125, −0.333) | 3.2789 | 3.4117 | 3.4155 | 7.2521 | 7.3093 | 7.3602 |
| (0.5, 0.375, −0.167) | 3.3135 | 3.3939 | 3.4037 | 7.2325 | 7.2824 | 7.3996 |
| (0.5, 0.25, −0.333) | 3.3211 | 3.3939 | 3.4050 | 7.2330 | 7.2967 | 7.3438 |
| (0, 0.125, 0.5) | 3.2518 | 3.4053 | 3.4135 | 7.3005 | 7.3501 | 7.4263 |
| (0.375, 0.125, 0.5) | 3.3053 | 3.4102 | 3.4133 | 7.2520 | 7.2940 | 7.3520 |
| (0.375, 0.5, 0.167) | 3.2821 | 3.3717 | 3.3878 | 7.2348 | 7.2941 | 7.4297 |
| (0.25, 0.125, 0.333) | 3.2747 | 3.4080 | 3.4120 | 7.2919 | 7.3289 | 7.4206 |
| (0.125, −0.25, 0.5) | 3.2145 | 3.3286 | 3.3363 | 7.2358 | 7.3311 | 7.4294 |
| (0.375, 0, −0.333) | 3.2765 | 3.3983 | 3.4015 | 7.2359 | 7.2522 | 7.3726 |
| (0.375, 0.25, −0.167) | 3.2356 | 3.3682 | 3.3770 | 7.2361 | 7.3541 | 7.3919 |
| (0.125, −0.125, −0.167) | 3.2433 | 3.4013 | 3.4097 | 7.2693 | 7.3454 | 7.3947 |
| (0.125, −0.25, −0.333) | 3.2284 | 3.3364 | 3.3423 | 7.2385 | 7.3353 | 7.3966 |
| (0.125, −0.25, 0.333) | 3.2158 | 3.3065 | 3.3210 | 7.2396 | 7.3440 | 7.4441 |
| (0, 0.125, −0.333) | 3.2278 | 3.3953 | 3.4075 | 7.3056 | 7.3530 | 7.4121 |
| (0.375, 0, −0.167) | 3.2510 | 3.4031 | 3.4075 | 7.2405 | 7.2487 | 7.4183 |
| (0.375, 0.375, 0.5) | 3.2768 | 3.3590 | 3.3703 | 7.2399 | 7.2931 | 7.3649 |
| (0.375, 0.25, 0.333) | 3.2958 | 3.3615 | 3.3675 | 7.2404 | 7.2922 | 7.3947 |
| (0.25, −0.125, 0.167) | 3.2318 | 3.3634 | 3.3760 | 7.2414 | 7.3147 | 7.4420 |
| (0.125, −0.125, 0) | 3.2342 | 3.3932 | 3.4057 | 7.3049 | 7.3358 | 7.4171 |
| (0.125, −0.125, −0.333) | 3.2418 | 3.3979 | 3.4054 | 7.2478 | 7.3372 | 7.3900 |
| (0.375, 0.375, −0.167) | 3.2748 | 3.3307 | 3.3407 | 7.2418 | 7.3218 | 7.3766 |
| (0.125, −0.125, 0.5) | 3.2427 | 3.3846 | 3.3933 | 7.2423 | 7.3330 | 7.4082 |
| (0.375, 0.5, 0) | 3.3054 | 3.3469 | 3.3581 | 7.2435 | 7.2855 | 7.4048 |
| (0.125, −0.375, 0.167) | 3.1805 | 3.3008 | 3.3128 | 7.2473 | 7.3333 | 7.4410 |
| (0.5, 0.5, 0) | 3.3256 | 3.3861 | 3.3861 | 7.2479 | 7.2479 | 7.4536 |
| (0.125, −0.375, 0.333) | 3.1749 | 3.3136 | 3.3208 | 7.2485 | 7.3394 | 7.4635 |
| (0.125, −0.25, −0.167) | 3.2469 | 3.3184 | 3.3285 | 7.2487 | 7.3327 | 7.3899 |
| (0.25, −0.125, 0) | 3.2226 | 3.3628 | 3.3742 | 7.2495 | 7.3080 | 7.4493 |
| (0.125, −0.375, −0.167) | 3.2260 | 3.2766 | 3.2861 | 7.2512 | 7.3148 | 7.3953 |
| (0.25, 0.5, −0.333) | 3.2382 | 3.3138 | 3.3296 | 7.2527 | 7.3224 | 7.3925 |
| (0.375, 0.375, −0.333) | 3.2663 | 3.3529 | 3.3651 | 7.2527 | 7.3153 | 7.3352 |
| (0.25, 0.5, −0.167) | 3.2359 | 3.2878 | 3.3009 | 7.2531 | 7.3068 | 7.3942 |
| (0.125, −0.375, 0) | 3.1898 | 3.2886 | 3.3024 | 7.2537 | 7.3094 | 7.4152 |
| (0.25, 0.5, 0) | 3.2572 | 3.2811 | 3.2868 | 7.2541 | 7.3166 | 7.4084 |
| (0.125, −0.125, 0.167) | 3.2219 | 3.3775 | 3.3920 | 7.2899 | 7.3560 | 7.4312 |
| (0.125, −0.375, −0.333) | 3.2183 | 3.3088 | 3.3146 | 7.2558 | 7.3429 | 7.3862 |
| (0.25, 0.5, 0.167) | 3.2487 | 3.3029 | 3.3139 | 7.2561 | 7.3269 | 7.4430 |
| (0.125, −0.125, 0.333) | 3.2308 | 3.3718 | 3.3842 | 7.2568 | 7.3483 | 7.4308 |
| (0.375, 0.25, 0.5) | 3.3002 | 3.3681 | 3.3726 | 7.2571 | 7.3000 | 7.3508 |
| (0.125, −0.375, 0.5) | 3.1937 | 3.3249 | 3.3286 | 7.2577 | 7.3402 | 7.4300 |
| (0.125, −0.25, 0.167) | 3.2144 | 3.2876 | 3.3104 | 7.2579 | 7.3448 | 7.4322 |
| (0.25, 0.5, 0.5) | 3.2649 | 3.3338 | 3.3455 | 7.2579 | 7.3557 | 7.3816 |
| (0.375, 0.25, −0.333) | 3.2715 | 3.3701 | 3.3784 | 7.2584 | 7.3178 | 7.3535 |
| (0.25, 0.5, 0.333) | 3.2571 | 3.3280 | 3.3392 | 7.2606 | 7.3379 | 7.4275 |
| (0.125, 0.5, 0.167) | 3.1943 | 3.2882 | 3.2936 | 7.2633 | 7.3377 | 7.4392 |
| (0.125, 0.5, 0) | 3.2016 | 3.2748 | 3.2777 | 7.2643 | 7.3147 | 7.4163 |
| (0.125, −0.25, 0) | 3.2418 | 3.2874 | 3.3083 | 7.2694 | 7.3220 | 7.4101 |
| (0.25, 0.375, 0) | 3.2387 | 3.2761 | 3.2786 | 7.2724 | 7.3542 | 7.4191 |
| (0, 0.375, 0.167) | 3.2417 | 3.2760 | 3.2829 | 7.2729 | 7.3245 | 7.3889 |
| (0, 0.375, −0.167) | 3.2142 | 3.2632 | 3.2820 | 7.2729 | 7.3277 | 7.3969 |
| (0, 0.5, 0.167) | 3.2103 | 3.2641 | 3.2752 | 7.2732 | 7.3147 | 7.3946 |
| (0, 0.25, 0.333) | 3.2424 | 3.3645 | 3.3739 | 7.2898 | 7.3437 | 7.4229 |
| (0, 0.375, 0) | 3.2256 | 3.2560 | 3.2682 | 7.2739 | 7.3112 | 7.3874 |
| (0.25, 0.375, −0.167) | 3.2279 | 3.2789 | 3.2876 | 7.2760 | 7.3379 | 7.3792 |
| (0, 0.375, −0.333) | 3.2037 | 3.3028 | 3.3140 | 7.2763 | 7.3492 | 7.4077 |

BoltzTraP2 returned 3.4807 eV for the valence band's top and 7.1664 eV for the conduction band's bottom. Their difference is a gap of 3.686 eV, against 3.816 eV in the run that relaxed the cell, which had rVV10 and other settings, and no spin–orbit coupling. A semilocal gap is too narrow, and a hybrid functional widens it by mixing in exact exchange. In separate runs in our DFT code, the dielectric-dependent hybrid of r²SCAN made this state's gap 2.080 eV wider than r²SCAN did, so for transport the two sides were moved that much further apart. That matters only for carriers that heat excites across it, and leaves the masses as they are.

A series can swing between its points, so 40 further k-points beside the edges were calculated and kept out of the fit:

| k | V1 calculated | V1 fitted | C1 calculated | C1 fitted |
| --- | --- | --- | --- | --- |
| (0.009, −0.004, 0.007) | 3.4779 | 3.4776 | 7.3479 | 7.3487 |
| (0.006, 0.02, −0.019) | 3.4780 | 3.4775 | 7.3463 | 7.3475 |
| (−0.024, 0.012, 0.047) | 3.4775 | 3.4774 | 7.3387 | 7.3436 |
| (−0.044, 0.051, −0.038) | 3.4674 | 3.4675 | 7.3472 | 7.3417 |
| (0.009, −0.004, 0.174) | 3.4767 | 3.4768 | 7.3314 | 7.3308 |
| (0.006, 0.02, 0.148) | 3.4766 | 3.4767 | 7.3306 | 7.3324 |
| (−0.024, 0.012, 0.214) | 3.4770 | 3.4773 | 7.3184 | 7.3180 |
| (−0.044, 0.051, 0.129) | 3.4685 | 3.4694 | 7.3155 | 7.3195 |
| (0.009, −0.004, 0.341) | 3.4626 | 3.4627 | 7.3230 | 7.3221 |
| (0.006, 0.02, 0.315) | 3.4664 | 3.4663 | 7.3212 | 7.3204 |
| (−0.024, 0.012, 0.381) | 3.4619 | 3.4613 | 7.3115 | 7.3160 |
| (−0.044, 0.051, 0.295) | 3.4638 | 3.4637 | 7.2988 | 7.2993 |
| (0.134, −0.004, −0.326) | 3.4660 | 3.4662 | 7.2748 | 7.2744 |
| (0.131, 0.02, −0.352) | 3.4677 | 3.4678 | 7.2790 | 7.2795 |
| (0.101, 0.012, −0.286) | 3.4749 | 3.4749 | 7.2925 | 7.2928 |
| (0.081, 0.051, −0.371) | 3.4607 | 3.4604 | 7.3014 | 7.3050 |
| (0.134, −0.004, −0.159) | 3.4684 | 3.4687 | 7.3025 | 7.3026 |
| (0.131, 0.02, −0.185) | 3.4755 | 3.4752 | 7.3029 | 7.3020 |
| (0.101, 0.012, −0.119) | 3.4765 | 3.4763 | 7.3187 | 7.3206 |
| (0.081, 0.051, −0.205) | 3.4773 | 3.4772 | 7.3137 | 7.3140 |
| (0.384, −0.379, −0.326) | 3.3617 | 3.3613 | 7.1794 | 7.1795 |
| (0.381, −0.355, −0.352) | 3.3563 | 3.3611 | 7.1776 | 7.1777 |
| (0.351, −0.363, −0.286) | 3.3439 | 3.3436 | 7.1788 | 7.1787 |
| (0.331, −0.324, −0.371) | 3.3415 | 3.3465 | 7.1823 | 7.1820 |
| (0.384, −0.379, −0.159) | 3.3542 | 3.3541 | 7.1833 | 7.1834 |
| (0.381, −0.355, −0.185) | 3.3465 | 3.3511 | 7.1757 | 7.1754 |
| (0.351, −0.363, −0.119) | 3.3379 | 3.3433 | 7.1876 | 7.1878 |
| (0.331, −0.324, −0.205) | 3.3288 | 3.3338 | 7.1776 | 7.1777 |
| (0.384, −0.254, −0.326) | 3.3690 | 3.3697 | 7.1719 | 7.1721 |
| (0.381, −0.23, −0.352) | 3.3769 | 3.3760 | 7.1760 | 7.1761 |
| (0.351, −0.238, −0.286) | 3.3632 | 3.3600 | 7.1738 | 7.1734 |
| (0.331, −0.199, −0.371) | 3.3669 | 3.3646 | 7.1836 | 7.1825 |
| (0.384, −0.254, −0.159) | 3.3698 | 3.3706 | 7.1705 | 7.1706 |
| (0.381, −0.23, −0.185) | 3.3777 | 3.3760 | 7.1717 | 7.1716 |
| (0.351, −0.238, −0.119) | 3.3653 | 3.3636 | 7.1798 | 7.1795 |
| (0.331, −0.199, −0.205) | 3.3684 | 3.3624 | 7.1842 | 7.1831 |
| (−0.491, 0.246, 0.174) | 3.3893 | 3.3890 | 7.1786 | 7.1788 |
| (−0.493, 0.27, 0.148) | 3.3781 | 3.3798 | 7.1774 | 7.1772 |
| (0.476, 0.262, 0.214) | 3.3802 | 3.3806 | 7.1881 | 7.1876 |
| (0.456, 0.301, 0.129) | 3.3593 | 3.3608 | 7.1894 | 7.1883 |

Over all the bands, weighted by how near each level is to its edge, the root mean square miss is 2.0 meV. The series overshoots the calculated edges by 5 meV at most.

### Valleys and band edges

A valley is a minimum of a band's distance from the gap. Minima with a barrier of under 15 meV between them count as one valley, which is placed at a point of symmetry if it holds one, and its depth is that of its lowest point. These lie within 0.3 eV of their edge. Copies are those that symmetry makes, less any that are joined in that way, and more copies or bands hold more carriers at the same energy. Each band here holds one electron to a cell, since the two spins are counted apart.

| Carriers | k | Depth (eV) | Copies | Bands |
| --- | --- | --- | --- | --- |
| holes | (0, 0, 0) | 0.000 | 1 | 2 |
| holes | (0.5, 0.5, 0.5) | 0.043 | 1 | 2 |
| holes | (0.5, −0.19, −0.479) | 0.139 | 2 | 2 |
| holes | (0.5, 0.5, 0) | 0.144 | 1 | 2 |
| holes | (0, 0, 0) | 0.153 | 1 | 2 |
| holes | (−0.389, 0, 0.354) | 0.234 | 2 | 1 |
| holes | (0.5, 0, 0.5) | 0.249 | 1 | 1 |
| electrons | (−0.403, 0.286, 0.229) | 0.000 | 2 | 1 |
| electrons | (0.5, 0, 0) | 0.052 | 1 | 1 |
| electrons | (0.5, 0.5, 0.5) | 0.064 | 1 | 1 |
| electrons | (−0.375, −0.393, 0.333) | 0.169 | 2 | 1 |
| electrons | (0.5, 0, 0.5) | 0.202 | 1 | 1 |
| electrons | (0, 0.5, 0) | 0.248 | 1 | 1 |

The highest valence band is 0.22 eV wide among the calculated points, and the lowest conduction band 0.18 eV.

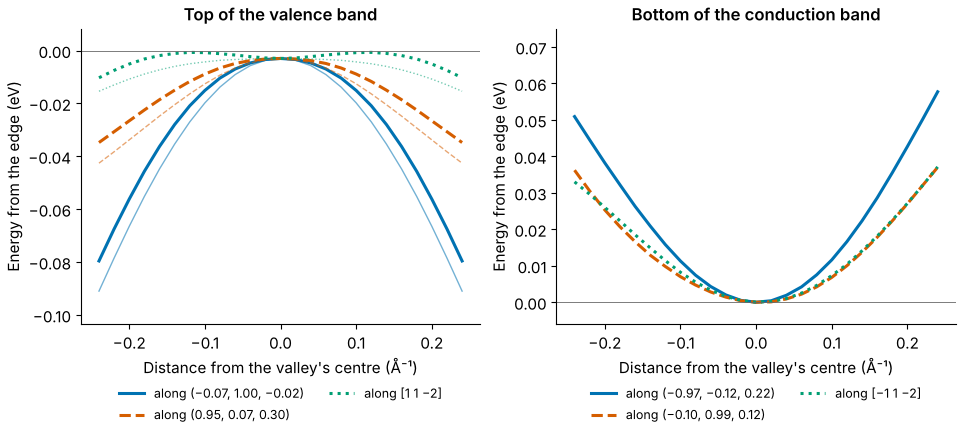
The interpolated bands of Al2ZnW3O13 (F1) near each edge, in r²SCAN with spin–orbit coupling, along the three principal axes of that side's conductivity. Thick lines are the band at the edge, and thin ones any of the next three that come into view. The two panels have their own scales.

The band at the holes' edge, in eV from that edge, through k = (0, 0, 0):

| Distance (Å⁻¹) | Along (−0.07, 1.00, −0.02) | Along (0.95, 0.07, 0.30) | Along [1 1 −2] |
| --- | --- | --- | --- |
| −0.24 | −0.0796 | −0.0348 | −0.0103 |
| −0.22 | −0.0675 | −0.0307 | −0.0075 |
| −0.20 | −0.0562 | −0.0266 | −0.0051 |
| −0.18 | −0.0457 | −0.0225 | −0.0032 |
| −0.16 | −0.0363 | −0.0186 | −0.0019 |
| −0.14 | −0.0280 | −0.0150 | −0.0011 |
| −0.12 | −0.0209 | −0.0117 | −0.0007 |
| −0.10 | −0.0151 | −0.0089 | −0.0008 |
| −0.08 | −0.0104 | −0.0066 | −0.0012 |
| −0.06 | −0.0070 | −0.0049 | −0.0017 |
| −0.04 | −0.0047 | −0.0038 | −0.0023 |
| −0.02 | −0.0034 | −0.0032 | −0.0028 |
| 0.00 | −0.0030 | −0.0030 | −0.0030 |
| 0.02 | −0.0034 | −0.0032 | −0.0028 |
| 0.04 | −0.0047 | −0.0038 | −0.0023 |
| 0.06 | −0.0070 | −0.0049 | −0.0017 |
| 0.08 | −0.0104 | −0.0066 | −0.0012 |
| 0.10 | −0.0151 | −0.0089 | −0.0008 |
| 0.12 | −0.0209 | −0.0117 | −0.0007 |
| 0.14 | −0.0280 | −0.0150 | −0.0011 |
| 0.16 | −0.0363 | −0.0186 | −0.0019 |
| 0.18 | −0.0457 | −0.0225 | −0.0032 |
| 0.20 | −0.0562 | −0.0266 | −0.0051 |
| 0.22 | −0.0675 | −0.0307 | −0.0075 |
| 0.24 | −0.0796 | −0.0348 | −0.0103 |

Its rise is its mean move away from the gap at ±0.04 Å⁻¹, and a parabola has m/mₑ = 3.81 eV Å² × k² over that rise. These masses are the fitted series' at this one point, and the next section's average over all the warm carriers. A rise that is smaller than the fit's miss of 2.0 meV gives only a rough one.

| Along | Rise (meV) | Mass (mₑ) |
| --- | --- | --- |
| (−0.07, 1.00, −0.02) | 1.70 | 3.6 |
| (0.95, 0.07, 0.30) | 0.80 | 7.6 |
| [1 1 −2] | −0.70 | bends towards the gap |

The band at the electrons' edge, in eV from that edge, through k = (−0.403, 0.286, 0.229):

| Distance (Å⁻¹) | Along (−0.97, −0.12, 0.22) | Along (−0.10, 0.99, 0.12) | Along [−1 1 −2] |
| --- | --- | --- | --- |
| −0.24 | 0.0509 | 0.0362 | 0.0330 |
| −0.22 | 0.0445 | 0.0305 | 0.0296 |
| −0.20 | 0.0382 | 0.0253 | 0.0260 |
| −0.18 | 0.0322 | 0.0207 | 0.0223 |
| −0.16 | 0.0263 | 0.0166 | 0.0185 |
| −0.14 | 0.0209 | 0.0129 | 0.0149 |
| −0.12 | 0.0158 | 0.0098 | 0.0114 |
| −0.10 | 0.0113 | 0.0070 | 0.0082 |
| −0.08 | 0.0074 | 0.0047 | 0.0055 |
| −0.06 | 0.0043 | 0.0028 | 0.0033 |
| −0.04 | 0.0020 | 0.0014 | 0.0016 |
| −0.02 | 0.0005 | 0.0004 | 0.0005 |
| 0.00 | 0.0000 | 0.0000 | 0.0000 |
| 0.02 | 0.0004 | 0.0001 | 0.0002 |
| 0.04 | 0.0019 | 0.0009 | 0.0010 |
| 0.06 | 0.0042 | 0.0022 | 0.0025 |
| 0.08 | 0.0075 | 0.0042 | 0.0046 |
| 0.10 | 0.0116 | 0.0068 | 0.0073 |
| 0.12 | 0.0166 | 0.0100 | 0.0104 |
| 0.14 | 0.0223 | 0.0137 | 0.0141 |
| 0.16 | 0.0286 | 0.0178 | 0.0181 |
| 0.18 | 0.0355 | 0.0223 | 0.0225 |
| 0.20 | 0.0427 | 0.0270 | 0.0271 |
| 0.22 | 0.0501 | 0.0320 | 0.0320 |
| 0.24 | 0.0577 | 0.0370 | 0.0371 |

Its rises and masses are found in the same way. A rise that is smaller than the fit's miss gives only a rough mass.

| Along | Rise (meV) | Mass (mₑ) |
| --- | --- | --- |
| (−0.97, −0.12, 0.22) | 1.95 | 3.1 |
| (−0.10, 0.99, 0.12) | 1.15 | 5.3 |
| [−1 1 −2] | 1.30 | 4.7 |

### Effective masses

The mass that counts for conduction averages over every valley and band that the carriers occupy. With one time τ between collisions, σ = ne²τ/m, so the calculated σ/τ and n give the tensor 1/m without any knowledge of τ.

For holes at 300 K, BoltzTraP2 returned these densities and conductivities, with σ/τ in 10¹⁶ S/(m s):

| Fermi level into the band (eV) | Holes per cm³ | xx | xy | xz | yy | yz | zz |
| --- | --- | --- | --- | --- | --- | --- | --- |
| −0.280 | 1.08×10¹⁶ | 0.0027 | −0.0005 | 0.0004 | 0.0097 | −0.0002 | 0.0015 |
| −0.260 | 2.35×10¹⁶ | 0.0059 | −0.0010 | 0.0009 | 0.0211 | −0.0004 | 0.0032 |
| −0.240 | 5.08×10¹⁶ | 0.0128 | −0.0022 | 0.0020 | 0.0457 | −0.0008 | 0.0070 |
| −0.220 | 1.10×10¹⁷ | 0.0277 | −0.0047 | 0.0043 | 0.0991 | −0.0018 | 0.0152 |
| −0.200 | 2.39×10¹⁷ | 0.0600 | −0.0102 | 0.0093 | 0.2148 | −0.0039 | 0.0330 |
| −0.180 | 5.18×10¹⁷ | 0.1300 | −0.0222 | 0.0203 | 0.4656 | −0.0084 | 0.0715 |
| −0.160 | 1.12×10¹⁸ | 0.2817 | −0.0480 | 0.0439 | 1.0088 | −0.0181 | 0.1549 |
| −0.140 | 2.43×10¹⁸ | 0.6101 | −0.1038 | 0.0949 | 2.1847 | −0.0392 | 0.3354 |
| −0.120 | 5.26×10¹⁸ | 1.3200 | −0.2239 | 0.2048 | 4.7262 | −0.0847 | 0.7253 |
| −0.100 | 1.14×10¹⁹ | 2.8496 | −0.4804 | 0.4398 | 10.2010 | −0.1820 | 1.5640 |
| −0.080 | 2.45×10¹⁹ | 6.1226 | −1.0188 | 0.9342 | 21.9106 | −0.3871 | 3.3526 |
| −0.060 | 5.23×10¹⁹ | 13.0277 | −2.1072 | 1.9405 | 46.5844 | −0.8057 | 7.0986 |

Between those rows, the 1.0×10¹⁷ holes per cm³ of a net doping of 10¹⁷ have this σ/τ, in the same unit:

```
    0.025119    -0.004282     0.003915
   -0.004282     0.089949    -0.001618
    0.003915    -0.001618     0.013815
```

Dividing by ne²/mₑ = 0.2818, also in that unit, gives 1/m in 1/mₑ:

```
    0.08914    -0.01520     0.01389
   -0.01520     0.31920    -0.00574
    0.01389    -0.00574     0.04902
```

Its principal masses are 3.1 along (−0.07, 1.00, −0.02), 11 along (0.95, 0.07, 0.30) and 22 along [−1 −1 2]. The conductivity mass of grains side by side is their harmonic mean, 6.56 mₑ. The Fermi level lies 0.223 eV from the edge, inside the gap, where one parabolic band of free electrons would hold 4.59×10¹⁵ per cm³. The density-of-states mass is therefore (1.00×10¹⁷/4.59×10¹⁵)^(2/3) = 7.80 mₑ.

With four different tenths of the k-points left out of the fit, though never the two at the edges, the conductivity mass is 6.589, 6.547, 6.592 and 6.543. Its largest change, 0.033 mₑ, is taken as the error from the sampling.

For electrons at 300 K, BoltzTraP2 returned these densities and conductivities, with σ/τ in 10¹⁶ S/(m s):

| Fermi level into the band (eV) | Electrons per cm³ | xx | xy | xz | yy | yz | zz |
| --- | --- | --- | --- | --- | --- | --- | --- |
| −0.270 | 1.35×10¹⁶ | 0.0057 | 0.0003 | −0.0007 | 0.0034 | 0.0000 | 0.0027 |
| −0.250 | 2.92×10¹⁶ | 0.0124 | 0.0007 | −0.0016 | 0.0073 | 0.0000 | 0.0059 |
| −0.230 | 6.32×10¹⁶ | 0.0268 | 0.0016 | −0.0034 | 0.0158 | 0.0000 | 0.0129 |
| −0.210 | 1.37×10¹⁷ | 0.0581 | 0.0034 | −0.0075 | 0.0342 | 0.0000 | 0.0279 |
| −0.190 | 2.97×10¹⁷ | 0.1259 | 0.0073 | −0.0162 | 0.0742 | 0.0000 | 0.0604 |
| −0.170 | 6.44×10¹⁷ | 0.2728 | 0.0158 | −0.0350 | 0.1607 | 0.0000 | 0.1309 |
| −0.150 | 1.40×10¹⁸ | 0.5909 | 0.0342 | −0.0759 | 0.3482 | 0.0001 | 0.2836 |
| −0.130 | 3.02×10¹⁸ | 1.2792 | 0.0738 | −0.1641 | 0.7537 | 0.0001 | 0.6137 |
| −0.110 | 6.53×10¹⁸ | 2.7652 | 0.1591 | −0.3539 | 1.6285 | 0.0000 | 1.3251 |
| −0.090 | 1.41×10¹⁹ | 5.9584 | 0.3405 | −0.7588 | 3.5063 | −0.0008 | 2.8489 |
| −0.070 | 3.03×10¹⁹ | 12.7532 | 0.7183 | −1.6065 | 7.4921 | −0.0059 | 6.0683 |
| −0.050 | 6.43×10¹⁹ | 26.9229 | 1.4702 | −3.3143 | 15.7592 | −0.0304 | 12.6830 |

Between those rows, the 1.0×10¹⁷ electrons per cm³ of a net doping of 10¹⁷ have this σ/τ, in the same unit:

```
    0.042367     0.002452    -0.005446
    0.002452     0.024969     0.000006
   -0.005446     0.000006     0.020342
```

Dividing by ne²/mₑ = 0.2818, also in that unit, gives 1/m in 1/mₑ:

```
    0.15035     0.00870    -0.01933
    0.00870     0.08861     0.00002
   -0.01933     0.00002     0.07219
```

Its principal masses are 6.4 along (0.97, 0.12, −0.22), 11 along (−0.10, 0.99, 0.12) and 15 along [1 −1 2]. The conductivity mass of grains side by side is their harmonic mean, 9.64 mₑ. The Fermi level lies 0.218 eV from the edge, inside the gap, where one parabolic band of free electrons would hold 5.43×10¹⁵ per cm³. The density-of-states mass is therefore (1.00×10¹⁷/5.43×10¹⁵)^(2/3) = 6.97 mₑ.

With four different tenths of the k-points left out of the fit, though never the two at the edges, the conductivity mass is 9.679, 9.732, 9.803 and 9.622. Its largest change, 0.16 mₑ, is taken as the error from the sampling. BoltzTraP2's four fits and sums, for both carriers, took 68 s on 4 CPUs (AMD EPYC).

Hotter carriers reach further from the edge, where a band is no longer a parabola and other valleys begin:

| Carriers | T (K) | Lightest | Middle | Heaviest | Conductivity mass | Density-of-states mass |
| --- | --- | --- | --- | --- | --- | --- |
| holes | 300 | 3.12 | 10.8 | 22.4 | 6.56 | 7.80 |
| holes | 600 | 5.44 | 15.0 | 29.0 | 10.5 | 8.53 |
| holes | 900 | 8.38 | 19.1 | over 30 | 14.9 | 8.62 |
| electrons | 300 | 6.41 | 11.4 | 14.8 | 9.64 | 6.97 |
| electrons | 600 | 10.7 | 20.6 | 24.4 | 16.4 | 7.62 |
| electrons | 900 | 15.3 | over 30 | over 30 | 23.3 | 7.61 |

### The undoped crystal

A band holds carriers as N = 2(m kT/2πħ²)^(3/2) levels at its edge would, with m the density-of-states mass above. Heat then excites nᵢ = √(N_c N_v) exp(−E_g/2kT) of each kind. The gap is 3.686 + 2.080 = 5.766 eV, with the correction from the dielectric-dependent hybrid of r²SCAN, and is kept at its value for atoms at rest. Hybrids differ in how much exact exchange they mix in, and so in the gap. In the calculation of this polymorph's optics, HSE06 widens it by 4.948 − 3.816 = 1.132 eV. That would multiply nᵢ at 300 K by exp((2.080 − 1.132) eV/2kT), which is about 9.2×10⁷, and shows how uncertain nᵢ is.

| T (K) | N_c (per cm³) | N_v (per cm³) | E_g/2kT | nᵢ (per cm³) | Fermi level above the valence top (eV) |
| --- | --- | --- | --- | --- | --- |
| 300 | 4.62×10²⁰ | 5.47×10²⁰ | 111.51 | 1.87×10⁻²⁸ | 2.885 |
| 600 | 1.49×10²¹ | 1.77×10²¹ | 55.76 | 9.91×10⁻⁴ | 2.887 |
| 900 | 2.74×10²¹ | 3.30×10²¹ | 37.17 | 2.16×10⁵ | 2.890 |

### Limits

A mass's error bar is its largest change when a tenth of the k-points is left out of the fit. That covers the sampling alone, and not the functional or the model. No Boltzmann mobility is given for holes. The holes' conductivity mass is over 3 electron masses, so they would go only about an atomic spacing between collisions, and band transport doesn't describe them. No Boltzmann mobility is given for electrons. The electrons' conductivity mass is over 3 electron masses, so they would go only about an atomic spacing between collisions, and band transport doesn't describe them. Whether the crystal can be doped is a question for its defects.

## Thermoelectric transport in Al2ZnW3O13 (F1)

The bands are VASP's, in r²SCAN, with a Hubbard U where the polymorph has one.

The values are those of state F1-1, which stands for the polymorph. The bands, and any rates of scattering, are those of the calculation of the carriers.

### From the bands alone

The Seebeck coefficient S is the mean entropy that a carrier takes with it, over its charge. It depends on how the time between collisions changes with energy, and not on its size, so with few carriers, all of one kind, the bands nearly settle it. Rigid bands are filled to each doping. Two simple models show how much it hangs on the scattering: one time for all carriers, and a rate in proportion to the density of states, as sound waves give. σ/τ is the conductivity for each second of that one time. A mean S is tr(σS)/tr σ, in which each direction counts by its conductivity, so off-diagonal terms can put it outside the three entries shown. The second model's rate can turn the sign of S, which is that model's doing and no prediction. Where heat excites about as many carriers as the doping gives, electrons and holes cancel in S, which then hangs on the gap and on the ratio of their times.

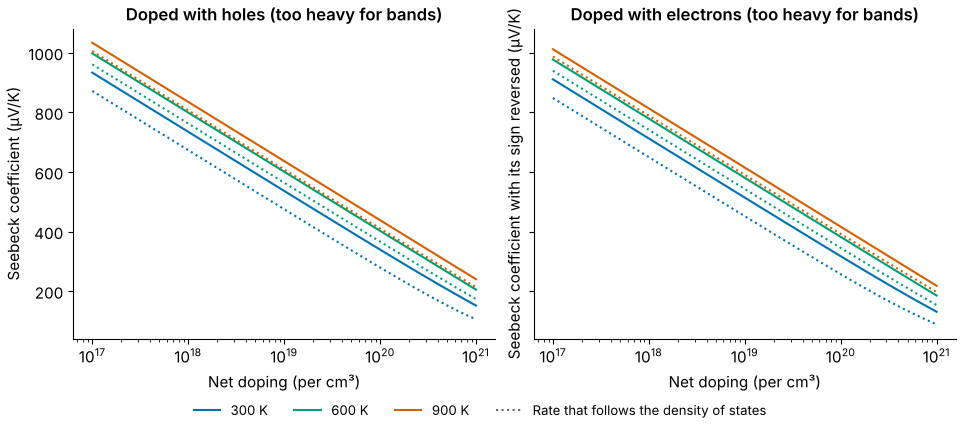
The Seebeck coefficient of Al2ZnW3O13 (F1) from its bands alone, for grains side by side. Solid lines give every carrier the same time between collisions, and dotted ones a rate of scattering in proportion to the density of states. Where the carriers are too heavy for bands, the values are only formal.

With holes, which are too heavy for band transport, so that these are formal values, BoltzTraP2's sums give the following, with S in μV/K:

| T (K) | Net doping per cm³ | Fermi level into the band (eV) | S xx | S yy | S zz | Mean S | Mean S in the second model | σ/τ (S/(m s)) |
| --- | --- | --- | --- | --- | --- | --- | --- | --- |
| 300 | 10¹⁷ | −0.223 | +958 | +931 | +930 | +933 | +872 | 4.30×10¹⁴ |
| 300 | 3×10¹⁷ | −0.194 | +864 | +836 | +836 | +838 | +777 | 1.29×10¹⁵ |
| 300 | 10¹⁸ | −0.163 | +760 | +733 | +732 | +735 | +673 | 4.30×10¹⁵ |
| 300 | 3×10¹⁸ | −0.135 | +665 | +638 | +637 | +640 | +579 | 1.29×10¹⁶ |
| 300 | 10¹⁹ | −0.103 | +562 | +534 | +534 | +536 | +475 | 4.29×10¹⁶ |
| 300 | 3×10¹⁹ | −0.075 | +467 | +440 | +440 | +442 | +381 | 1.28×10¹⁷ |
| 300 | 10²⁰ | −0.043 | +365 | +337 | +338 | +339 | +279 | 4.22×10¹⁷ |
| 300 | 3×10²⁰ | −0.012 | +273 | +243 | +249 | +248 | +191 | 1.22×10¹⁸ |
| 300 | 10²¹ | +0.028 | +178 | +143 | +164 | +152 | +106 | 3.62×10¹⁸ |
| 600 | 10¹⁷ | −0.506 | +1022 | +982 | +1037 | +998 | +961 | 2.68×10¹⁴ |
| 600 | 3×10¹⁷ | −0.449 | +927 | +887 | +942 | +903 | +866 | 8.03×10¹⁴ |
| 600 | 10¹⁸ | −0.387 | +823 | +783 | +838 | +799 | +762 | 2.68×10¹⁵ |
| 600 | 3×10¹⁸ | −0.330 | +729 | +689 | +744 | +705 | +668 | 8.03×10¹⁵ |
| 600 | 10¹⁹ | −0.268 | +625 | +585 | +640 | +601 | +564 | 2.67×10¹⁶ |
| 600 | 3×10¹⁹ | −0.211 | +530 | +490 | +545 | +506 | +470 | 8.01×10¹⁶ |
| 600 | 10²⁰ | −0.148 | +427 | +386 | +442 | +403 | +366 | 2.65×10¹⁷ |
| 600 | 3×10²⁰ | −0.089 | +332 | +291 | +349 | +308 | +273 | 7.78×10¹⁷ |
| 600 | 10²¹ | −0.021 | +229 | +186 | +251 | +205 | +173 | 2.42×10¹⁸ |
| 900 | 10¹⁷ | −0.807 | +1055 | +1012 | +1081 | +1033 | +1005 | 1.90×10¹⁴ |
| 900 | 3×10¹⁷ | −0.722 | +960 | +917 | +987 | +939 | +911 | 5.69×10¹⁴ |
| 900 | 10¹⁸ | −0.628 | +856 | +813 | +883 | +835 | +807 | 1.90×10¹⁵ |
| 900 | 3×10¹⁸ | −0.543 | +762 | +719 | +788 | +740 | +712 | 5.69×10¹⁵ |
| 900 | 10¹⁹ | −0.450 | +658 | +615 | +684 | +637 | +608 | 1.90×10¹⁶ |
| 900 | 3×10¹⁹ | −0.364 | +563 | +520 | +590 | +542 | +514 | 5.68×10¹⁶ |
| 900 | 10²⁰ | −0.270 | +460 | +416 | +486 | +438 | +410 | 1.88×10¹⁷ |
| 900 | 3×10²⁰ | −0.184 | +365 | +321 | +392 | +344 | +316 | 5.56×10¹⁷ |
| 900 | 10²¹ | −0.085 | +261 | +217 | +290 | +240 | +214 | 1.76×10¹⁸ |

With four different tenths of the k-points left out of the fit, the mean S at 300 K and 10¹⁹ holes per cm³ is +536.7, +536.3, +535.4 and +536.2.

With electrons, which are too heavy for band transport, so that these are formal values, BoltzTraP2's sums give the following, with S in μV/K:

| T (K) | Net doping per cm³ | Fermi level into the band (eV) | S xx | S yy | S zz | Mean S | Mean S in the second model | σ/τ (S/(m s)) |
| --- | --- | --- | --- | --- | --- | --- | --- | --- |
| 300 | 10¹⁷ | −0.218 | −927 | −907 | −893 | −911 | −848 | 2.92×10¹⁴ |
| 300 | 3×10¹⁷ | −0.190 | −833 | −812 | −798 | −816 | −753 | 8.77×10¹⁴ |
| 300 | 10¹⁸ | −0.159 | −729 | −708 | −694 | −712 | −650 | 2.92×10¹⁵ |
| 300 | 3×10¹⁸ | −0.130 | −634 | −614 | −600 | −618 | −555 | 8.76×10¹⁵ |
| 300 | 10¹⁹ | −0.099 | −531 | −510 | −496 | −514 | −452 | 2.91×10¹⁶ |
| 300 | 3×10¹⁹ | −0.070 | −436 | −416 | −402 | −420 | −358 | 8.69×10¹⁶ |
| 300 | 10²⁰ | −0.038 | −333 | −313 | −300 | −317 | −257 | 2.84×10¹⁷ |
| 300 | 3×10²⁰ | −0.007 | −240 | −220 | −210 | −226 | −171 | 8.07×10¹⁷ |
| 300 | 10²¹ | +0.034 | −140 | −123 | −125 | −131 | −88 | 2.29×10¹⁸ |
| 600 | 10¹⁷ | −0.497 | −979 | −963 | −992 | −977 | −940 | 1.72×10¹⁴ |
| 600 | 3×10¹⁷ | −0.440 | −885 | −868 | −898 | −882 | −845 | 5.17×10¹⁴ |
| 600 | 10¹⁸ | −0.378 | −781 | −764 | −794 | −779 | −741 | 1.72×10¹⁵ |
| 600 | 3×10¹⁸ | −0.321 | −686 | −670 | −699 | −684 | −647 | 5.17×10¹⁵ |
| 600 | 10¹⁹ | −0.259 | −583 | −566 | −596 | −580 | −543 | 1.72×10¹⁶ |
| 600 | 3×10¹⁹ | −0.202 | −488 | −471 | −501 | −486 | −448 | 5.15×10¹⁶ |
| 600 | 10²⁰ | −0.139 | −384 | −367 | −398 | −382 | −345 | 1.70×10¹⁷ |
| 600 | 3×10²⁰ | −0.080 | −289 | −272 | −306 | −288 | −252 | 4.95×10¹⁷ |
| 600 | 10²¹ | −0.010 | −184 | −168 | −209 | −185 | −154 | 1.50×10¹⁸ |
| 900 | 10¹⁷ | −0.792 | −1011 | −991 | −1033 | −1012 | −987 | 1.21×10¹⁴ |
| 900 | 3×10¹⁷ | −0.707 | −916 | −896 | −938 | −917 | −892 | 3.63×10¹⁴ |
| 900 | 10¹⁸ | −0.614 | −813 | −793 | −834 | −813 | −789 | 1.21×10¹⁵ |
| 900 | 3×10¹⁸ | −0.529 | −718 | −698 | −740 | −718 | −694 | 3.63×10¹⁵ |
| 900 | 10¹⁹ | −0.435 | −614 | −594 | −636 | −615 | −590 | 1.21×10¹⁶ |
| 900 | 3×10¹⁹ | −0.350 | −519 | −499 | −541 | −520 | −496 | 3.62×10¹⁶ |
| 900 | 10²⁰ | −0.256 | −416 | −396 | −438 | −416 | −392 | 1.20×10¹⁷ |
| 900 | 3×10²⁰ | −0.169 | −321 | −300 | −344 | −322 | −298 | 3.52×10¹⁷ |
| 900 | 10²¹ | −0.068 | −217 | −195 | −242 | −218 | −197 | 1.10×10¹⁸ |

With four different tenths of the k-points left out of the fit, the mean S at 300 K and 10¹⁹ electrons per cm³ is −513.6, −513.3, −512.6 and −513.5.

### Limits

The error bar on a Seebeck coefficient from the bands alone is its largest change when a tenth of the k-points is left out of the fit. That covers the sampling alone, and not the functional or the model. No power factor is given for holes. The holes' conductivity mass is over 3 electron masses, so they would go only about an atomic spacing between collisions, and band transport doesn't describe them. No power factor is given for electrons. The electrons' conductivity mass is over 3 electron masses, so they would go only about an atomic spacing between collisions, and band transport doesn't describe them. The holes are so heavy that they may hop, and the Seebeck coefficient of a band then doesn't apply. The electrons are so heavy that they may hop, and the Seebeck coefficient of a band then doesn't apply. The bands are taken as rigid, and as they are at 0 K. Whether the crystal can be doped so far, or survives these temperatures, isn't decided here.
